# Simulated properties of Mn3VSb3O13, polymorph S10

The nominal charges in Mn3VSb3O13 are Mn +2, V +5, Sb +5 and O -2. A structure search gave the polymorphs and their orderings their names. “The learned potential” is the interatomic potential of that search. Our DFT code, like VASP, is a plane-wave DFT code. r²SCAN+EpsX is a hybrid whose share of exact exchange is set by the crystal's calculated ε∞. These logs supplement a report on the compound, whose other calculations supply the inputs that aren't derived here.

S10, an ordered state, as relaxed in r²SCAN+rVV10 with no U, in fractional coordinates:
P1; a 4.646, b 5.164, c 10.297, α 76.0, β 87.8, γ 89.9
Mn 0.990 0.987 0.709
Mn 0.451 0.883 0.967
Mn 0.028 0.675 0.315
V 0.435 0.350 0.146
Sb 0.517 0.118 0.430
Sb 0.980 0.407 0.882
Sb 0.500 0.535 0.603
O 0.291 0.048 0.284
O 0.730 0.353 0.280
O 0.738 0.221 0.577
O 0.774 0.092 0.858
O 0.283 0.427 0.459
O 0.236 0.197 0.018
O 0.239 0.312 0.736
O 0.753 0.632 0.729
O 0.712 0.512 0.010
O 0.739 0.781 0.451
O 0.193 0.747 0.846
O 0.271 0.874 0.574
O 0.247 0.627 0.147
Mn has 5 or 6 O at 1.92–2.27 Å; V has 5 O at 1.68–1.98 Å, not counting any longer bonds; Sb has 6 O at 1.94–2.05 Å.
By those neighbours, the Mn polyhedra share corners with one another and form chains; no two V share an anion; the Sb polyhedra share corners and edges with one another and form sheets. All the bonds between cations and anions together form a three-dimensional network.

A calculation below may use another cell or other axes, or relax the structure again.

## Magnetism of Mn3VSb3O13, polymorph S10

These runs look for the magnetic ground state. They fix a Hubbard U, try several fillings of the open shells, and go on to compare spin orders where there are any to compare.

Starting structure, polymorph S10, as r²SCAN+rVV10 relaxed it
atoms  volume (Å³ an atom)
20     11.979

Our DFT code, linear response in r²SCAN+U, polymorph S10, in a first state, with U in = Mn 4.0 eV, V 4.0 eV, cell repeated 2×2×1
Crystal: 80 atoms, lattice volume = 958.330 Å³
V (atom 13 and its equivalents): n₀ = 3.1240, χ₀ = -0.3933 eV⁻¹, χ = -0.1314 eV⁻¹, U = 5.061 eV
Mn (atom 14 and its equivalents): n₀ = 4.9557, χ₀ = -0.1885 eV⁻¹, χ = -0.0898 eV⁻¹, U = 5.756 eV
Mn (atom 15 and its equivalents): n₀ = 5.1683, χ₀ = -0.0731 eV⁻¹, χ = -0.0515 eV⁻¹, U = 5.499 eV
Mn (atom 16 and its equivalents): n₀ = 5.1474, χ₀ = -0.0466 eV⁻¹, χ = -0.0389 eV⁻¹, U = 4.196 eV

Our DFT code, linear response in r²SCAN+U, polymorph S10, in the lowest state of the search below, with U in = Mn 5.15 eV, V 5.06 eV, cell repeated 2×2×1
Crystal: 80 atoms, lattice volume = 958.330 Å³
V (atom 13 and its equivalents): n₀ = 3.0865, χ₀ = -0.3816 eV⁻¹, χ = -0.1303 eV⁻¹, U = 5.051 eV
Mn (atom 14 and its equivalents): n₀ = 4.9398, χ₀ = -0.1731 eV⁻¹, χ = -0.0861 eV⁻¹, U = 5.776 eV
Mn (atom 15 and its equivalents): n₀ = 5.1581, χ₀ = -0.0599 eV⁻¹, χ = -0.0450 eV⁻¹, U = 5.313 eV
Mn (atom 16 and its equivalents): n₀ = 5.1372, χ₀ = -0.0395 eV⁻¹, χ = -0.0342 eV⁻¹, U = 3.901 eV

U by element, polymorph S10. The U used comes from the state before the last search, as the mean over that element's sites, and the last column is how far it moves when recalculated in that search's lowest state
element  U used (eV)  from             change (eV)
Mn       5.15         linear response  -0.15
V        5.06         linear response  -0.01

Occupation-matrix control in r²SCAN+U, polymorph S10, V with 1 electrons: 5 of 5 starts converged (the shell has 5 high-spin fillings), and the lowest 5 are listed
start            above lowest (eV an ion)  gap (eV)  moments (μB)
↑ xy, ↓ none     0.0000                    1.00      O |m| 0.00 to 0.10 V +0.83 Mn |m| 3.59 to 4.16
↑ yz, ↓ none     0.0000                    1.00      O |m| 0.00 to 0.10 V +0.83 Mn |m| 3.59 to 4.16
↑ xz, ↓ none     0.0000                    1.00      O |m| 0.00 to 0.10 V +0.83 Mn |m| 3.59 to 4.16
↑ z2, ↓ none     0.0001                    1.00      V +0.83 Mn |m| 3.59 to 4.16
↑ x2-y2, ↓ none  0.7082                    0.43      V +0.77 Mn |m| 3.61 to 4.16

Occupation-matrix control in r²SCAN+U, polymorph S10, Mn with 4 electrons on one of the cell's three Mn ions, over which the whole cell's energy is shared, while the others start as they last ended: 9 of 9 starts converged (the shell has 5 high-spin fillings), and the lowest 9 are listed
start                     above lowest (eV an ion)  gap (eV)  moments (μB)
↑ z2 xz yz xy, ↓ none     0.0000                    1.00      O |m| 0.00 to 0.10 V +0.83 Mn |m| 3.59 to 4.16
↑ xz yz x2-y2 xy, ↓ none  0.0000                    1.00      O |m| 0.00 to 0.10 V +0.83 Mn |m| 3.59 to 4.16
↑ z2 xz x2-y2 xy, ↓ none  0.0000                    1.00      O |m| 0.00 to 0.10 V +0.83 Mn |m| 3.59 to 4.16
↑ z2 yz x2-y2 xy, ↓ none  0.0000                    1.00      O |m| 0.00 to 0.10 V +0.83 Mn |m| 3.59 to 4.16
↑ z2 xz yz x2-y2, ↓ none  0.0000                    1.00      O |m| 0.00 to 0.10 V +0.83 Mn |m| 3.59 to 4.16
↑ xz yz xy, ↓ xz          1.2298                    1.92      V +0.83 Mn |m| 1.79 to 4.16
↑ yz xy, ↓ yz xy          1.6943                    1.95      V +0.83 Mn |m| 0.05 to 4.16
↑ xz yz xy, ↓ xy          1.7776                    1.40      V +0.83 Mn |m| 1.83 to 4.16
↑ xz xy, ↓ xz xy          3.9749                    1.15      V +0.83 Mn |m| 0.07 to 4.16

Occupation-matrix control in r²SCAN+U, polymorph S10, Mn with 5 electrons on two of the cell's three Mn ions, over which the whole cell's energy is shared, while the others start as they last ended: 5 of 5 starts converged (the shell has 1 high-spin filling), and the lowest 5 are listed
start                        above lowest (eV an ion)  gap (eV)  moments (μB)
↑ z2 xz yz x2-y2 xy, ↓ none  0.0000                    1.00      O |m| 0.00 to 0.10 V +0.83 Mn |m| 3.59 to 4.16
↑ xz yz x2-y2 xy, ↓ xz       2.0013                    0.97      O |m| 0.00 to 0.10 V +0.80 Mn |m| 2.44 to 3.57
↑ xz yz x2-y2 xy, ↓ xy       2.0149                    0.99      O |m| 0.00 to 0.11 V +0.78 Mn |m| 2.45 to 3.55
↑ xz yz xy, ↓ xz xy          2.4668                    1.20      O |m| 0.00 to 0.11 V +0.79 Mn |m| 0.81 to 3.57
↑ xz yz xy, ↓ yz xy          2.4668                    1.20      O |m| 0.00 to 0.11 V +0.79 Mn |m| 0.81 to 3.57

U-ramping in r²SCAN+U, polymorph S10
share of U  E (eV)        gap (eV)
0           -41520.81977  0.419
0.1         -41519.9918   0.506
0.2         -41519.1843   0.588
0.4         -41517.62334  0.728
0.6         -41516.12595  0.845
0.8         -41514.68516  0.939
1           -41513.29636  1.004

The routes to the ground state at that U, polymorph S10. Each is named for its start, which the run is free to leave. The fillings tried have the nominal charge's count of electrons, or one within an electron of it. Where none of them beat the state that the search began with, an element's lowest filling is that state's
route                          E (eV)        gap (eV)  moments (μB)
lowest of all                  -41513.29636  1.003     O |m| 0.00 to 0.10 V +0.83 Mn +3.59,+4.06,+4.16
each element's lowest filling  -41513.29636  1.002     O |m| 0.00 to 0.10 V +0.83 Mn +3.59,+4.06,+4.16
Our code's search              -41513.29636  1.003     O |m| 0.00 to 0.10 V +0.83 Mn +3.59,+4.06,+4.16
U-ramping                      -41513.29636  1.004     O |m| 0.00 to 0.10 V +0.83 Mn +3.59,+4.06,+4.16

Unlike fillings after relaxation of the cell and atoms in r²SCAN+U+D4, polymorph S10. The spin orders are calculated on filling 1
state      atoms  volume (Å³ an atom)  space group  E (eV)        gap (eV)  moments (μB)
filling 1  20     12.25                P1           -41515.51679  1.185     O |m| 0.00 to 0.10 V +0.83 Mn +3.58,+4.14,+4.24
filling 2  20     12.089               P1           -41514.33556  2.343     V +0.83 Mn +1.73,+4.14,+4.25

The same in HSE06+D4, polymorph S10
state      E (eV)        gap (eV)  moments (μB)
filling 1  -41451.46293  1.949     V +0.76 Mn +3.41,+4.10,+4.20
filling 2  -41450.6427   2.613     V +0.76 Mn +1.72,+4.09,+4.21

The primitive cell to which the supercells and wavevectors below refer, and its spins, polymorph S10
a =   4.7063  -0.1613  -0.0358  (Å; length 4.709)
b =   0.1624   5.1947   0.0350  (Å; length 5.197)
c =   0.3792  -2.6196   9.9898  (Å; length 10.335)
element  fractional position   moment (μB)
V        0.5645 0.3502 0.8536  +0.82
Mn       0.0118 0.9874 0.2932  +3.58
Mn       0.5509 0.8856 0.0383  +4.14
Mn       0.9736 0.6750 0.6816  +4.24

Collinear spin orders in r²SCAN+U, polymorph S10: the lowest 14 of 50, each against parallel spins in its own supercell (rows of the matrix on the primitive cell)
supercell    spins         above parallel (meV a primitive cell)  gap (eV)
100/010/003  uuuuduududdu  4.152                                  1.04
100/010/003  uuuuuuuudddd  8.012                                  1.05
100/011/002  uuuudddd      10.556                                 1.36
100/020/001  udduduud      10.905                                 1.36
100/020/001  uuuudddd      12.133                                 1.35
100/011/002  udduduud      12.527                                 1.35
100/010/001  uddu          18.111                                 1.08
200/010/001  uuuudddd      22.962                                 1.25
100/011/002  uuudduud      25.904                                 1.09
101/011/002  uuuudddd      32.729                                 1.28
100/010/001  uuud          33.071                                 1.09
100/020/001  uuuddddu      34.837                                 1.39
100/011/002  udddduuu      34.872                                 1.38
101/011/002  udduduud      36.270                                 1.23

The order that is called the lowest from here on, polymorph S10
uuuu in 100/010/001

Heisenberg fit, E = −Σ J s·s′ over pairs of unit spins within 7.0 Å, polymorph S10: 50 orders, rms energy 54.405 meV, rms miss of an order that is left out 2.144 meV
pair   distance (Å)  pairs a cell  J (meV)  error (meV)
Mn–Mn  3.42–3.42     1             10.725   0.198
Mn–Mn  3.53–3.53     1             15.445   0.199
Mn–Mn  4.03–4.03     1             -0.882   0.201
Mn–Mn  4.58–4.67     2             -0.283   0.145
Mn–Mn  4.68–4.71     4             -0.200   0.107
Mn–Mn  5.20–5.20     3             -0.295   0.105
Mn–Mn  6.11–6.19     3             0.353    0.157
Mn–Mn  6.32–6.42     3             0.256    0.170
Mn–Mn  6.61–6.66     4             1.003    0.068
Mn–Mn  6.73–6.79     2             -0.110   0.137
Mn–V   2.96–2.96     1             2.320    0.218
Mn–V   3.30–3.30     1             11.595   0.212
Mn–V   3.43–3.43     1             1.873    0.219
Mn–V   3.95–3.99     2             1.142    0.152
Mn–V   4.52–4.52     1             -0.236   0.211
Mn–V   5.42–5.49     2             0.280    0.137
Mn–V   5.56–5.56     2             0.152    0.109
Mn–V   5.80–5.85     4             0.271    0.081
Mn–V   5.94–5.94     1             0.128    0.207
Mn–V   6.29–6.30     1             0.022    0.199
V–V    4.71–4.71     1             -0.036   0.346
V–V    5.20–5.20     1             0.275    0.322

Our DFT code, HSE06, polymorph S10, the lowest order, run in supercell 100/010/003
Crystal: 60 atoms, lattice volume = 735.021 Å³
Magnetization: 45.0000 μB (294.0000 up, 249.0000 down)
Absolute magnetization: 46.1150 μB (∫|ρ↑−ρ↓|, with the PAW one-centre terms)
E sigma→0 (E₀):  -124340.403235 eV

Our DFT code, HSE06, polymorph S10, a rival (uuuuduududdu in 100/010/003), run in supercell 100/010/003
Crystal: 60 atoms, lattice volume = 735.021 Å³
Magnetization: 15.0000 μB (279.0000 up, 264.0000 down)
Absolute magnetization: 46.0520 μB (∫|ρ↑−ρ↓|, with the PAW one-centre terms)
E sigma→0 (E₀):  -124340.400609 eV

That rival above the lowest order, polymorph S10. It is the closest among the orders that fit one supercell with the lowest, kept their moments before the hybrid and differ from it in the fitted pairs' alignments. The hybrid's difference is rounded to a hundredth of a meV
functional  meV a primitive cell
r²SCAN+U    4.152
HSE06       0.880

Classical Monte Carlo on the fitted couplings, without anisotropy, polymorph S10. The order parameter m is the root of the spins' share in their strongest wavevector, and the other columns are the largest cell's. χ is from the net moment's mean square with nothing subtracted, so in a cell with a net moment it grows with the cell
T (K)  m, 288 spins  m, 1024 spins  m, 3456 spins  C (k_B a spin)  χ (μB/T a spin)  net moment / saturation  wavevector
13.8   0.885         0.880          0.877          0.83            441              0.878                    0 0 0
18.3   0.843         0.836          0.831          1.26            299              0.833                    0 0 0
22.6   0.800         0.791          0.782          1.31            215              0.784                    0 0 0
30.1   0.715         0.701          0.690          1.31            126              0.693                    0 0 0
39.9   0.563         0.539          0.514          1.42            53               0.517                    0 0 0
50     0.363         0.237          0.162          1.17            2.78             0.124                    0 0.083 0
65.5   0.263         0.160          0.097          0.64            0.274            0.044                    0 0.083 0
81     0.244         0.144          0.085          0.49            0.132            0.034                    0 0.083 0
107    0.232         0.133          0.077          0.34            0.067            0.028                    0 0 0.167

Peaks in that Monte Carlo, polymorph S10
spins  peak of m's variance (K)  maximum of smoothed C (K)  its height (k_B a spin)
288    47.22                     46                         1.55
1024   46.54                     46                         1.56
3456   45.9                      39.9                       1.44
peak of m's variance for 8 sets of couplings drawn from the fit's errors, each cooled through half as many temperatures, 288 spins (K): 46.78, 46.45, 43.1, 44.52, 45.54, 47.83, 44.8, 47.89
their standard deviation (K): 1.68
m at the lowest temperature (2 K), from the smallest cell to the largest: 0.984, 0.984, 0.983
the largest cell's strongest wavevector at the 44 temperatures below the peak: 0 0 0 at 44
its highest m there: 0.983

The lowest order after its own relaxation in r²SCAN+U+D4, polymorph S10
state         atoms  volume (Å³ an atom)  space group  E (eV)        gap (eV)  moments (μB)
lowest order  20     12.25                P1           -41515.51679  1.185     O |m| 0.00 to 0.10 V +0.83 Mn +3.58,+4.14,+4.24



Our DFT code, the lowest of the runs with spin–orbit coupling, polymorph S10. Fully relativistic potentials give this energy a zero of its own.
r²SCAN+U gives a shell that isn't half full too little orbital moment, in an f shell by several times, so its orbital and total moments here are unreliable
Magnetization: |M| = 14.9945 μB,  M = (+9.6704, -11.3724, -1.4096) μB
E sigma→0 (E₀):  -41476.338263 eV
--- Hubbard shell moments (per corrected site; Tr N in electrons; μ in μ_B) ---
  shell 0 (V): Tr N=3.0749  μ_S=(+0.7701, -0.9057, -0.1123)  μ_L=(-0.0084, +0.0141, +0.0021)  μ=(+0.7617, -0.8916, -0.1102)
  shell 1 (Mn): Tr N=4.9307  μ_S=(+2.6672, -3.1367, -0.3888)  μ_L=(-0.0133, +0.0155, +0.0012)  μ=(+2.6539, -3.1212, -0.3876)
  shell 2 (Mn): Tr N=5.1513  μ_S=(+3.0670, -3.6067, -0.4470)  μ_L=(-0.0000, -0.0000, +0.0001)  μ=(+3.0670, -3.6068, -0.4469)
  shell 3 (Mn): Tr N=5.1278  μ_S=(+3.0974, -3.6425, -0.4515)  μ_L=(+0.0000, -0.0000, -0.0000)  μ=(+3.0974, -3.6425, -0.4515)

Our DFT code, high-frequency dielectric tensor by linear response in HSE06, polymorph S10, and the hybrid's share of exact exchange
  3.927    0.166   -0.035
  0.166    4.141    0.024
 -0.035    0.024    4.336
3 / trace = 3 / 12.404 = 0.242
Our DFT code warned that the k-mesh looks too coarse for this response.

On the structure relaxed in r2SCAN+EpsX+D4, polymorph S10 (20 atoms, P1, 11.792 Å³ an atom). The gaps are between the points of a coarse k-mesh, and so are upper limits
method and order              E (eV)        gap (eV)  net moment (μB)  moments (μB)
r2SCAN+EpsX+D4, lowest order  -41513.40682  3.319     15.0             V +0.76 Mn +3.36,+4.11,+4.20
HSE06+D4, lowest order        -41451.63143  2.312     15.0             V +0.74 Mn +3.32,+4.07,+4.16

The lowest order's own cell after that relaxation, and its moments over 0.3 μB, polymorph S10
a =   4.6436  -0.1705  -0.0389  (Å; length 4.647)
b =   0.1478   5.1280   0.0344  (Å; length 5.130)
c =   0.3730  -2.5873   9.8722  (Å; length 10.212)
element  fractional position   moment (μB)
V        0.5656 0.3506 0.8539  +0.76
Mn       0.0109 0.9865 0.2916  +3.36
Mn       0.5480 0.8840 0.0389  +4.11
Mn       0.9749 0.6767 0.6826  +4.20

### Limits

An order is the lowest only among the collinear ones that were tried, and on the one state of the open shells that they started from. Any temperature is for classical spins with fitted couplings. For an open f shell that isn't half filled, those leave out the shell's large anisotropy, and the temperature is no prediction.

## Charges and bonding of Mn3VSb3O13 in polymorph S10

It is one ordered structure, in space group P1.

Bader's analysis divides space at the surfaces across which the electron density has no gradient, so that each nucleus has a basin. The basins were found in the density of all electrons, rebuilt from the projector-augmented waves, with the weights of Yu and Trinkle in critic2. The smooth valence density was then added up in them, since a grid can't resolve the cusps at the nuclei.

The cell has 20 atoms, and these vectors in Å, which fix the axes x, y and z and all fractional coordinates: a₁ = (4.6434, -0.1545, -0.0323); a₂ = (0.1668, 5.1614, 0.0444); a₃ = (0.5456, 2.5772, 10.0050). The density is that of r²SCAN+rVV10 in VASP at 600 eV, on a 5×5×3 mesh of k-points, and is tabulated on a grid of 80×90×180 points. A Hubbard U − J of 2.2 eV on the d shell of V and 1.7 eV on the d shell of Mn is added, as calculated in VASP for this composition, chosen within the range tried to match HSE06's moment, and the structure is kept as it was relaxed, without a U and with the relaxation's own spins. The spins are parallel, as in the relaxation, which need not be the lowest order.

```
       N       E                     dE             d eps       ncg     rms          rms(c)
DAV:   1     0.509563989148E+04    0.50956E+04   -0.64531E+04 32568   0.139E+04
DAV:   2     0.177932693347E+04   -0.33163E+04   -0.29706E+04 30272   0.273E+03
DAV:   3     0.250935648320E+03   -0.15284E+04   -0.14346E+04 32712   0.101E+03
DAV:   4    -0.174102632106E+03   -0.42504E+03   -0.39246E+03 34380   0.644E+02
DAV:   5    -0.288226932802E+03   -0.11412E+03   -0.10821E+03 33900   0.490E+02
DAV:   6    -0.326201695983E+03   -0.37975E+02   -0.36473E+02 35248   0.248E+02    0.620E+01
DAV:   7    -0.247833316002E+03    0.78368E+02   -0.14003E+02 33360   0.217E+02    0.378E+01
DAV:   8    -0.247997263196E+03   -0.16395E+00   -0.78263E+01 35248   0.121E+02    0.315E+01
DAV:   9    -0.247507014572E+03    0.49025E+00   -0.25495E+01 35232   0.781E+01    0.258E+01
DAV:  10    -0.247844849701E+03   -0.33784E+00   -0.13788E+01 35248   0.577E+01    0.172E+01
DAV:  11    -0.249097294515E+03   -0.12524E+01   -0.52115E+00 32128   0.403E+01    0.111E+01
DAV:  12    -0.249093866288E+03    0.34282E-02   -0.25061E+00 35032   0.254E+01    0.486E+00
DAV:  13    -0.249197637363E+03   -0.10377E+00   -0.79776E-01 35184   0.177E+01    0.332E+00
DAV:  14    -0.249243696723E+03   -0.46059E-01   -0.39651E-01 34304   0.122E+01    0.154E+00
DAV:  15    -0.249256761485E+03   -0.13065E-01   -0.17085E-01 34720   0.885E+00    0.149E+00
DAV:  16    -0.249262678027E+03   -0.59165E-02   -0.45488E-02 35264   0.355E+00    0.830E-01
DAV:  17    -0.249265253154E+03   -0.25751E-02   -0.19172E-02 35216   0.351E+00    0.268E-01
DAV:  18    -0.249266322453E+03   -0.10693E-02   -0.82072E-03 35264   0.137E+00    0.159E-01
DAV:  19    -0.249266644173E+03   -0.32172E-03   -0.23902E-03 35232   0.684E-01    0.112E-01
DAV:  20    -0.249266743425E+03   -0.99252E-04   -0.87234E-04 35260   0.407E-01    0.707E-02
DAV:  21    -0.249266790863E+03   -0.47438E-04   -0.42741E-04 32232   0.357E-01    0.449E-02
DAV:  22    -0.249266833405E+03   -0.42541E-04   -0.19620E-04 27168   0.227E-01    0.185E-02
DAV:  23    -0.249266850359E+03   -0.16954E-04   -0.74398E-05 23688   0.150E-01    0.789E-03
DAV:  24    -0.249266850599E+03   -0.23961E-06   -0.24791E-05 17536   0.811E-02
   1 F= -.24926685E+03 E0= -.24926685E+03  d E =-.249900E-43  mag=    14.9999
```

This is critic2's table, with the atoms in order of atomic number. Volumes are in bohr³, each of 0.14818 Å³. The last column has the valence electrons in each basin, and the columns cp, ncp and mult, which label the sites, aren't used. Nor are Pop and Lap, the sums of the whole density and its Laplacian, which the cusps spoil.

```
* Integrated atomic properties
# Integrable properties 1 to 4
# Id   cp   ncp   Name  Z   mult     Volume            Pop             Lap          electrons
  1    1    1      O    8   --   1.00106970E+02  9.27488164E+00 -8.05959191E-02  7.25568927E+00
  2    2    2      O    8   --   1.00831332E+02  9.23758478E+00  8.82886918E-02  7.25099082E+00
  3    3    3      O    8   --   8.45419634E+01  9.31144970E+00  2.88813510E-02  7.27070395E+00
  4    4    4      O    8   --   8.79318475E+01  9.23257334E+00 -7.22365470E-02  7.24511455E+00
  5    5    5      O    8   --   8.57074226E+01  9.26956624E+00 -3.03464479E-02  7.29028758E+00
  6    6    6      O    8   --   9.65251725E+01  9.29646726E+00  7.23234275E-01  7.28004473E+00
  7    7    7      O    8   --   8.25398607E+01  9.28352149E+00  7.55532542E-02  7.29315456E+00
  8    8    8      O    8   --   8.33465750E+01  9.27778383E+00 -1.49430342E-01  7.29036089E+00
  9    9    9      O    8   --   9.51245678E+01  9.30933162E+00  4.62501230E-03  7.26340025E+00
  10   10   10     O    8   --   8.91177949E+01  9.34101036E+00 -3.33629394E-02  7.29128755E+00
  11   11   11     O    8   --   8.17431536E+01  9.19885432E+00 -1.09324197E-01  7.22459949E+00
  12   12   12     O    8   --   8.37574102E+01  9.25046237E+00 -4.21457583E-02  7.26800008E+00
  13   13   13     O    8   --   9.42505996E+01  9.06431792E+00 -8.64833115E-01  7.08422085E+00
  14   14   14     V    23  --   5.39658918E+01  2.03623602E+01 -1.69697839E-02  1.08494167E+01
  15   15   15     Mn   25  --   5.41114649E+01  2.26873724E+01  6.44273546E-02  1.31385016E+01
  16   16   16     Mn   25  --   7.60988218E+01  2.32953391E+01  5.96216533E-02  1.34062684E+01
  17   17   17     Mn   25  --   8.20557805E+01  2.37360801E+01  1.69833810E-02  1.33974914E+01
  18   18   18     Sb   51  --   6.23394058E+01  4.63466128E+01  1.00051221E-01  1.20030754E+01
  19   19   19     Sb   51  --   6.14029240E+01  4.64483927E+01  2.05793345E-01  1.19449479E+01
  20   20   20     Sb   51  --   6.12872974E+01  4.63378189E+01  3.17855111E-02  1.19524436E+01
------------------------------------------------------------------------------------------------
  Sum                            1.61678626E+03  3.49561781E+02 -1.02783546E-11  1.81000000E+02
```

critic2 took 3.7 s, reading the grids included, with 16 threads (AMD EPYC).

The basins hold 181.000 of the cell's 181 valence electrons, and fill 239.58 of its 239.58 Å³. An atom's charge is the valence count that the calculation gives it, less the electrons N in its basin. Its radius is that of a sphere of the basin's volume.

The moments are sums of VASP's spin density in soft-edged spheres round the atoms, as large as can be without overlapping (radii V 0.76 Å, Mn 0.87 Å). They miss the spin between the spheres, so they can lie below VASP's projected moments.

| Site | Atoms | Fractional position | Valence | N | Charge (e) | Volume (Å³) | Radius (Å) | Moment in a sphere (μB) |
| --- | --- | --- | --- | --- | --- | --- | --- | --- |
| Mn1 | 1 | 0.010 0.696 0.291 | 15 | 13.139 | +1.861 | 8.02 | 1.24 | +3.48 |
| Mn2 | 1 | 0.549 0.850 0.033 | 15 | 13.406 | +1.594 | 11.28 | 1.39 | +3.90 |
| Mn3 | 1 | 0.972 0.990 0.685 | 15 | 13.398 | +1.602 | 12.16 | 1.43 | +3.97 |
| V | 1 | 0.565 0.496 0.854 | 13 | 10.849 | +2.151 | 8.00 | 1.24 | +0.80 |
| Sb1 | 1 | 0.483 0.548 0.570 | 15 | 12.003 | +2.997 | 9.24 | 1.30 | +0.01 |
| Sb2 | 1 | 0.019 0.289 0.118 | 15 | 11.945 | +3.055 | 9.10 | 1.30 | +0.01 |
| Sb3 | 1 | 0.500 0.138 0.397 | 15 | 11.952 | +3.048 | 9.08 | 1.29 | +0.01 |
| O1 | 1 | 0.709 0.332 0.716 | 6 | 7.256 | -1.256 | 14.83 | 1.52 | +0.01 |
| O2 | 1 | 0.270 0.632 0.720 | 6 | 7.251 | -1.251 | 14.94 | 1.53 | +0.01 |
| O3 | 1 | 0.262 0.797 0.423 | 6 | 7.271 | -1.271 | 12.53 | 1.44 | +0.01 |
| O4 | 1 | 0.226 0.950 0.142 | 6 | 7.245 | -1.245 | 13.03 | 1.46 | 0.00 |
| O5 | 1 | 0.717 0.886 0.541 | 6 | 7.290 | -1.290 | 12.70 | 1.45 | +0.03 |
| O6 | 1 | 0.764 0.215 0.982 | 6 | 7.280 | -1.280 | 14.30 | 1.51 | +0.03 |
| O7 | 1 | 0.761 0.048 0.264 | 6 | 7.293 | -1.293 | 12.23 | 1.43 | +0.06 |
| O8 | 1 | 0.247 0.362 0.271 | 6 | 7.290 | -1.290 | 12.35 | 1.43 | +0.05 |
| O9 | 1 | 0.288 0.522 0.990 | 6 | 7.263 | -1.263 | 14.10 | 1.50 | +0.05 |
| O10 | 1 | 0.261 0.232 0.549 | 6 | 7.291 | -1.291 | 13.21 | 1.47 | +0.02 |
| O11 | 1 | 0.807 0.593 0.153 | 6 | 7.225 | -1.225 | 12.11 | 1.42 | -0.01 |
| O12 | 1 | 0.729 0.448 0.426 | 6 | 7.268 | -1.268 | 12.41 | 1.44 | +0.01 |
| O13 | 1 | 0.753 0.774 0.853 | 6 | 7.084 | -1.084 | 13.97 | 1.49 | -0.06 |

For an error bar the charges were found again in r²SCAN+U with lighter settings: 500 eV, a 2×2×1 mesh, a grid of 64×72×144 points and no rVV10.

```
* Integrated atomic properties
# Integrable properties 1 to 4
# Id   cp   ncp   Name  Z   mult     Volume            Pop             Lap          electrons
  1    1    1      O    8   --   1.00022174E+02  9.26039896E+00  5.67517691E-01  7.25536012E+00
  2    2    2      O    8   --   1.00801339E+02  9.20805202E+00 -1.75876313E-01  7.25059609E+00
  3    3    3      O    8   --   8.44800592E+01  9.25950321E+00  1.47793317E-01  7.27020151E+00
  4    4    4      O    8   --   8.78997870E+01  9.17753492E+00  6.14882586E-01  7.24469975E+00
  5    5    5      O    8   --   8.56804972E+01  9.40132473E+00  2.12156574E-01  7.29136016E+00
  6    6    6      O    8   --   9.65464043E+01  9.24777471E+00  2.65086093E-01  7.28009384E+00
  7    7    7      O    8   --   8.24835481E+01  9.26447444E+00  6.47448480E-01  7.29436723E+00
  8    8    8      O    8   --   8.33144005E+01  9.43266440E+00 -1.64188165E+00  7.29199362E+00
  9    9    9      O    8   --   9.50461123E+01  9.19918850E+00 -2.73307458E-01  7.26304787E+00
  10   10   10     O    8   --   8.91111315E+01  9.29780046E+00 -9.43034304E-01  7.29146968E+00
  11   11   11     O    8   --   8.16546332E+01  9.20660400E+00 -1.08706719E-01  7.22191180E+00
  12   12   12     O    8   --   8.36857332E+01  9.22865048E+00  7.93127591E-01  7.26806956E+00
  13   13   13     O    8   --   9.42543081E+01  9.09022193E+00 -5.05551140E-01  7.08038765E+00
  14   14   14     V    23  --   5.40889058E+01  2.13425112E+01 -1.18667820E-02  1.08579807E+01
  15   15   15     Mn   25  --   5.41713875E+01  2.30262559E+01 -7.06125023E-02  1.31384685E+01
  16   16   16     Mn   25  --   7.60998071E+01  2.44841026E+01  2.28750416E-01  1.34080690E+01
  17   17   17     Mn   25  --   8.19399451E+01  2.26065520E+01 -5.57438084E-03  1.33937243E+01
  18   18   18     Sb   51  --   6.25120471E+01  4.67265617E+01 -1.33298420E-01  1.20029837E+01
  19   19   19     Sb   51  --   6.15480451E+01  4.83424922E+01  5.41815369E-01  1.19437611E+01
  20   20   20     Sb   51  --   6.14459914E+01  7.61393801E+01 -1.48868445E-01  1.19514516E+01
------------------------------------------------------------------------------------------------
  Sum                            1.61678626E+03  3.82942048E+02  2.49519849E-11  1.80999998E+02
```

critic2 took 1.7 s, reading the grids included, with 16 threads (AMD EPYC).

Then they were found with those settings in the hybrid HSE06, with no U.

```
       N       E                     dE             d eps       ncg     rms          rms(c)
DAV:   1    -0.195580958820E+03   -0.19558E+03   -0.26081E+00  3156   0.209E+01    0.133E+00
DAV:   2    -0.195626898206E+03   -0.45939E-01   -0.37555E-01  3392   0.923E+00    0.103E+00
DAV:   3    -0.195623635183E+03    0.32630E-02   -0.72967E-02  3040   0.528E+00    0.773E-01
DAV:   4    -0.195624943351E+03   -0.13082E-02   -0.38065E-02  3016   0.240E+00    0.580E-01
DAV:   5    -0.195625596872E+03   -0.65352E-03   -0.13473E-02  2700   0.152E+00    0.418E-01
DAV:   6    -0.195625653236E+03   -0.56364E-04   -0.34382E-03  1912   0.105E+00    0.305E-01
DAV:   7    -0.195625678114E+03   -0.24878E-04   -0.15558E-03  1536   0.731E-01    0.225E-01
DAV:   8    -0.195625695794E+03   -0.17680E-04   -0.71744E-04  1360   0.624E-01    0.168E-01
DAV:   9    -0.195625712153E+03   -0.16359E-04   -0.48090E-04  1284   0.545E-01    0.125E-01
DAV:  10    -0.195625738771E+03   -0.26619E-04   -0.42364E-04  1228   0.510E-01    0.937E-02
DAV:  11    -0.195625770893E+03   -0.32121E-04   -0.37933E-04  1192   0.480E-01    0.693E-02
DAV:  12    -0.195625804940E+03   -0.34047E-04   -0.34827E-04  1152   0.454E-01    0.522E-02
DAV:  13    -0.195625836800E+03   -0.31860E-04   -0.30517E-04  1132   0.430E-01    0.386E-02
DAV:  14    -0.195625866407E+03   -0.29607E-04   -0.27597E-04  1108   0.403E-01
   1 F= -.19562587E+03 E0= -.19562587E+03  d E =-.471923E-63  mag=    15.0000
```

```
* Integrated atomic properties
# Integrable properties 1 to 4
# Id   cp   ncp   Name  Z   mult     Volume            Pop             Lap          electrons
  1    1    1      O    8   --   1.00170326E+02  9.26646167E+00  5.65866007E-01  7.26144434E+00
  2    2    2      O    8   --   1.00892115E+02  9.21369908E+00 -1.68409804E-01  7.25621484E+00
  3    3    3      O    8   --   8.45509345E+01  9.26594171E+00  1.82296480E-01  7.27666017E+00
  4    4    4      O    8   --   8.79368484E+01  9.18746386E+00  5.11214861E-01  7.25437757E+00
  5    5    5      O    8   --   8.57093237E+01  9.40554236E+00  1.84641209E-01  7.29563698E+00
  6    6    6      O    8   --   9.66763912E+01  9.25401861E+00  2.63495670E-01  7.28605766E+00
  7    7    7      O    8   --   8.25043894E+01  9.26863297E+00  6.97248306E-01  7.29847969E+00
  8    8    8      O    8   --   8.33417505E+01  9.43681237E+00 -1.64273061E+00  7.29618606E+00
  9    9    9      O    8   --   9.51008678E+01  9.20405124E+00 -2.66622873E-01  7.26760409E+00
  10   10   10     O    8   --   8.91514157E+01  9.30274903E+00 -9.83134922E-01  7.29649683E+00
  11   11   11     O    8   --   8.15828997E+01  9.20976325E+00 -1.29749980E-01  7.22481871E+00
  12   12   12     O    8   --   8.37615964E+01  9.23516093E+00  7.96202451E-01  7.27459591E+00
  13   13   13     O    8   --   9.42369165E+01  9.09061775E+00 -4.61280167E-01  7.08075348E+00
  14   14   14     V    23  --   5.40534054E+01  2.13325469E+01  7.43052206E-03  1.08478498E+01
  15   15   15     Mn   25  --   5.40230581E+01  2.29904065E+01 -6.85288162E-02  1.31026454E+01
  16   16   16     Mn   25  --   7.63866135E+01  2.45018327E+01  2.47203812E-01  1.34257557E+01
  17   17   17     Mn   25  --   8.20376687E+01  2.26107637E+01 -4.74381846E-03  1.33980500E+01
  18   18   18     Sb   51  --   6.22162899E+01  4.67123432E+01 -1.27630204E-01  1.19891573E+01
  19   19   19     Sb   51  --   6.12891992E+01  4.83295234E+01  5.68413712E-01  1.19309528E+01
  20   20   20     Sb   51  --   6.11642465E+01  7.61235537E+01 -1.71181835E-01  1.19362605E+01
------------------------------------------------------------------------------------------------
  Sum                            1.61678626E+03  3.82941885E+02 -1.39899203E-12  1.80999998E+02
```

The error bar is the root of the sum of the squares of the two changes in each element's mean. It covers the settings and the choice between these two functionals, and not the choice of how to divide space.

| Element | First run (e) | Lighter settings (e) | HSE06 (e) | ± |
| --- | --- | --- | --- | --- |
| Mn | +1.686 | +1.687 | +1.691 | 0.005 |
| V | +2.151 | +2.142 | +2.152 | 0.013 |
| Sb | +3.033 | +3.034 | +3.048 | 0.014 |
| O | -1.254 | -1.254 | -1.259 | 0.005 |

Hirshfeld's rule divides space otherwise. It shares the density at each point among the atoms in proportion to their free, neutral densities, and usually gives smaller charges. Here it was applied to the smooth valence density of the first run.

```
* Integrated atomic properties
# Integrable properties 1 to 4
# Id   cp   ncp   Name  Z   mult     Volume            Pop             Lap          electrons
  1    1    1      O    8   --   5.81154756E+01  8.33631088E+00 -2.40304891E+00  6.31509175E+00
  2    2    2      O    8   --   5.87315825E+01  8.30331910E+00 -2.39265776E+00  6.31429014E+00
  3    3    3      O    8   --   5.23763232E+01  8.32219542E+00 -2.58163478E+00  6.27690123E+00
  4    4    4      O    8   --   5.29492625E+01  8.28496117E+00 -2.42191227E+00  6.29684548E+00
  5    5    5      O    8   --   5.28230127E+01  8.27173731E+00 -2.59383003E+00  6.28698285E+00
  6    6    6      O    8   --   5.58073697E+01  8.33358284E+00 -2.46500943E+00  6.31570859E+00
  7    7    7      O    8   --   5.10415818E+01  8.28386846E+00 -2.62248538E+00  6.28726542E+00
  8    8    8      O    8   --   5.14203424E+01  8.28250253E+00 -2.60100793E+00  6.28883663E+00
  9    9    9      O    8   --   5.57496673E+01  8.36473168E+00 -2.43984573E+00  6.31638345E+00
  10   10   10     O    8   --   5.38469284E+01  8.34365350E+00 -2.58013319E+00  6.28879535E+00
  11   11   11     O    8   --   5.13117885E+01  8.26193145E+00 -2.40668781E+00  6.28747329E+00
  12   12   12     O    8   --   5.23463496E+01  8.26514264E+00 -2.57291813E+00  6.27748544E+00
  13   13   13     O    8   --   5.73488230E+01  8.24804251E+00 -2.09741202E+00  6.27192853E+00
  14   14   14     V    23  --   1.30051086E+02  2.20290652E+01  4.34067642E+00  1.25066027E+01
  15   15   15     Mn   25  --   1.07679694E+02  2.41586834E+01  3.99061276E+00  1.45939410E+01
  16   16   16     Mn   25  --   1.33007737E+02  2.45072286E+01  3.31776154E+00  1.46084751E+01
  17   17   17     Mn   25  --   1.46308541E+02  2.49202657E+01  3.36943876E+00  1.45731694E+01
  18   18   18     Sb   51  --   1.33116241E+02  4.86394832E+01  5.58855211E+00  1.43233643E+01
  19   19   19     Sb   51  --   1.32938907E+02  4.87588938E+01  5.75254538E+00  1.42851500E+01
  20   20   20     Sb   51  --   1.29815543E+02  4.86461816E+01  5.81899639E+00  1.42853089E+01
------------------------------------------------------------------------------------------------
  Sum                            1.61678626E+03  3.49561781E+02  4.16591206E-11  1.81000000E+02
```

critic2 took 8.1 s, reading the grids included, with 16 threads (AMD EPYC).

| Element | Valence | Mean N | Hirshfeld charge (e) | Bader charge (e) |
| --- | --- | --- | --- | --- |
| Mn | 15 | 14.592 | +0.408 | +1.686 |
| V | 13 | 12.507 | +0.493 | +2.151 |
| Sb | 15 | 14.298 | +0.702 | +3.033 |
| O | 6 | 6.294 | -0.294 | -1.254 |

The nominal charges are oxidation states that were assumed with the composition, and not calculated, so they need not be this structure's. Against them the mean Bader charges are Mn +1.69 for +2 (84%), V +2.15 for +5 (43%), Sb +3.03 for +5 (61%) and O -1.25 for -2 (63%).

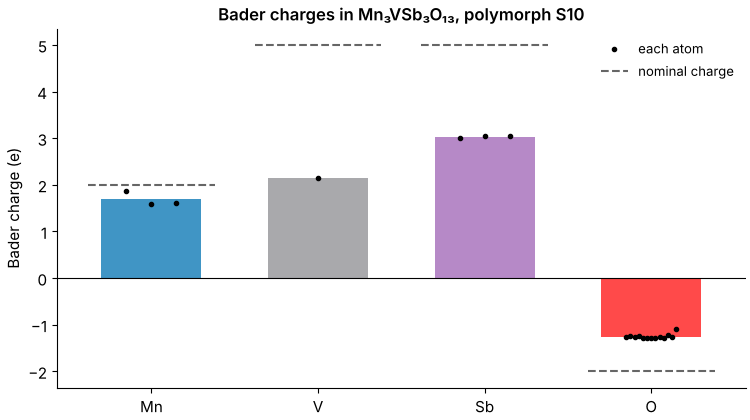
The Bader charge of each atom (dots) and each element's mean (bars), with the assumed nominal charges (dashed).

Neighbours are pairs with no third atom in the sphere that they span, and within 1.2 times either atom's nearest distance, with each distance scaled by the two covalent radii. A contact with under a fifth of the density of the densest one between the same elements is left out, as is one whose line dips twice. Along each pair's straight line the density of all electrons was interpolated, and its least value found. That lies close to the bond critical point of an unbent bond. It is low where closed shells touch, and higher where electrons are shared. Its place divides the distance into two radii.

| Pair | Distance (Å) | In the cell | Least density (e/Å³) | First radius (Å) | Second radius (Å) |
| --- | --- | --- | --- | --- | --- |
| V–O13 | 1.679 | 1 | 1.481 | 0.86 | 0.82 |
| V–O9 | 1.905 | 1 | 0.755 | 0.95 | 0.95 |
| V–O1 | 1.938 | 1 | 0.720 | 0.95 | 0.99 |
| V–O6 | 1.957 | 1 | 0.672 | 0.96 | 1.00 |
| V–O2 | 1.980 | 1 | 0.650 | 0.97 | 1.01 |
| Sb3–O8 | 1.935 | 1 | 0.931 | 0.99 | 0.95 |
| Sb3–O7 | 1.943 | 1 | 0.917 | 0.99 | 0.95 |
| Sb2–O9 | 1.947 | 1 | 0.900 | 1.01 | 0.93 |
| Sb1–O2 | 1.955 | 1 | 0.920 | 1.00 | 0.96 |
| Sb2–O4 | 1.959 | 1 | 0.900 | 1.00 | 0.96 |
| Sb2–O11 | 1.962 | 1 | 0.891 | 1.00 | 0.96 |
| Sb1–O1 | 1.969 | 1 | 0.890 | 1.00 | 0.96 |
| Sb2–O6 | 1.981 | 1 | 0.845 | 1.01 | 0.97 |
| Sb1–O10 | 1.991 | 1 | 0.832 | 1.02 | 0.98 |
| Sb1–O5 | 2.008 | 1 | 0.806 | 1.02 | 0.98 |
| Sb3–O12 | 2.013 | 1 | 0.787 | 1.03 | 0.99 |
| Sb3–O5 | 2.015 | 1 | 0.789 | 1.03 | 0.99 |
| Sb1–O12 | 2.019 | 1 | 0.778 | 1.03 | 0.99 |
| Sb3–O3 | 2.029 | 1 | 0.757 | 1.03 | 0.99 |
| Sb1–O3 | 2.034 | 1 | 0.748 | 1.04 | 1.00 |
| Sb2–O7 | 2.042 | 1 | 0.722 | 1.04 | 1.00 |
| Sb2–O8 | 2.049 | 1 | 0.710 | 1.04 | 1.00 |
| Sb3–O10 | 2.052 | 1 | 0.729 | 1.05 | 1.01 |
| Mn1–O11 | 1.918 | 1 | 0.735 | 0.94 | 0.98 |
| Mn1–O4 | 1.985 | 1 | 0.622 | 0.97 | 1.01 |
| Mn2–O4 | 1.995 | 1 | 0.578 | 1.00 | 1.00 |
| Mn2–O11 | 2.002 | 1 | 0.566 | 1.00 | 1.00 |
| Mn1–O3 | 2.005 | 1 | 0.553 | 0.98 | 1.02 |
| Mn3–O13 | 2.045 | 1 | 0.505 | 1.02 | 1.02 |
| Mn1–O12 | 2.054 | 1 | 0.495 | 1.01 | 1.05 |
| Mn2–O6 | 2.066 | 1 | 0.494 | 1.01 | 1.05 |
| Mn3–O10 | 2.067 | 1 | 0.479 | 1.01 | 1.05 |
| Mn1–O8 | 2.100 | 1 | 0.464 | 1.03 | 1.07 |
| Mn3–O5 | 2.104 | 1 | 0.439 | 1.03 | 1.07 |
| Mn1–O7 | 2.120 | 1 | 0.443 | 1.04 | 1.08 |
| Mn2–O13 | 2.181 | 1 | 0.369 | 1.07 | 1.11 |
| Mn2–O9 | 2.227 | 1 | 0.337 | 1.09 | 1.14 |
| Mn3–O1 | 2.231 | 1 | 0.331 | 1.09 | 1.14 |
| Mn3–O2 | 2.272 | 1 | 0.304 | 1.11 | 1.16 |

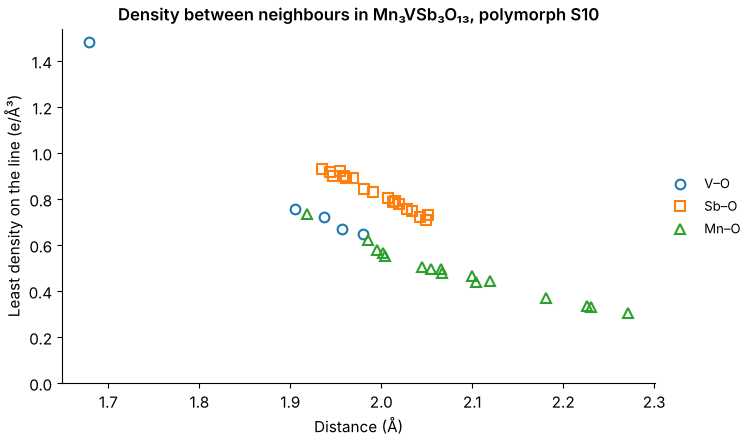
The least electron density on the straight line between each pair of neighbours, against their distance.

This is the density in e/Å³ along the densest contact of each pair of elements, against the share of the way from the first atom to the second.

| Share | V–O, 1.68 Å | Sb–O, 1.94 Å | Mn–O, 1.92 Å |
| --- | --- | --- | --- |
| 0.15 | 21.8 | 38.8 | 20.5 |
| 0.20 | 12.4 | 25.5 | 13.9 |
| 0.25 | 9.26 | 14.2 | 7.74 |
| 0.30 | 6.12 | 6.79 | 3.91 |
| 0.35 | 3.79 | 3.2 | 1.99 |
| 0.40 | 2.42 | 1.69 | 1.13 |
| 0.45 | 1.73 | 1.1 | 0.8 |
| 0.50 | 1.49 | 0.934 | 0.737 |
| 0.55 | 1.56 | 0.98 | 0.844 |
| 0.60 | 1.89 | 1.21 | 1.11 |
| 0.65 | 2.46 | 1.62 | 1.57 |
| 0.70 | 3.33 | 2.27 | 2.28 |
| 0.75 | 4.5 | 3.24 | 3.35 |
| 0.80 | 5.93 | 4.58 | 4.81 |
| 0.85 | 8.05 | 6.25 | 6.65 |

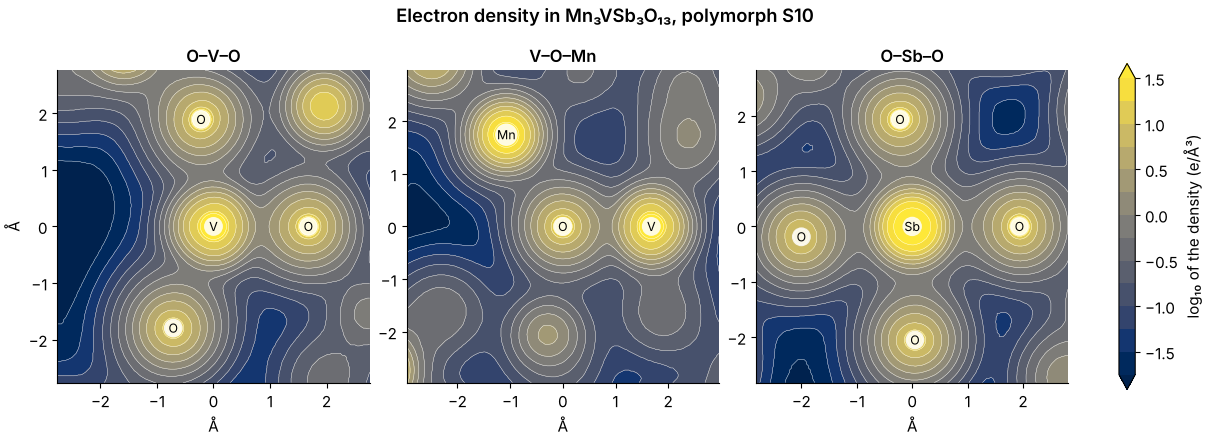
The density of all electrons in planes through O–V–O, V–O–Mn and O–Sb–O, with contours a quarter of a decade apart. Atoms within 0.35 Å of a plane are labelled.

The electron localisation function, ELF, is near 1 where electrons pair, 0.5 in a uniform gas, and near 0 between closed shells. It was found from the smooth valence orbitals, as the mean of the two spins', on a grid of 28×32×64 points, so it is only qualitative near a nucleus, and means nothing inside the cores. These are its values along the same lines.

| Share | V–O | Sb–O | Mn–O |
| --- | --- | --- | --- |
| 0.25 | 0.74 | 0.04 | 0.67 |
| 0.30 | 0.73 | 0.12 | 0.57 |
| 0.35 | 0.63 | 0.21 | 0.37 |
| 0.40 | 0.46 | 0.28 | 0.19 |
| 0.45 | 0.32 | 0.33 | 0.14 |
| 0.50 | 0.33 | 0.39 | 0.26 |
| 0.55 | 0.48 | 0.52 | 0.50 |
| 0.60 | 0.67 | 0.68 | 0.72 |
| 0.65 | 0.78 | 0.78 | 0.82 |
| 0.70 | 0.80 | 0.81 | 0.84 |
| 0.75 | 0.76 | 0.77 | 0.81 |

| Pair | Mean ELF where the density is least |
| --- | --- |
| V–O | 0.22 |
| Sb–O | 0.40 |
| Mn–O | 0.16 |

Its maxima above 0.6 that lie over 0.45 Å from every nucleus mark bonding pairs, lone pairs, or the closed outer shell of an anion or a cation. One this close to a heavy atom can lie inside its core. In a void with almost no density the function is unreliable. Those over 0.5 Å beyond the nearest atom's covalent radius aren't listed. This is the highest beside each site.

| Nearest site | ELF | Fractional position | Distance (Å) | Next nearest | Its distance (Å) |
| --- | --- | --- | --- | --- | --- |
| O12 | 0.88 | 0.821 0.375 0.453 | 0.60 | Sb3 | 2.12 |
| O5 | 0.88 | 0.821 0.875 0.516 | 0.55 | Mn3 | 2.13 |
| O11 | 0.88 | 0.714 0.531 0.188 | 0.58 | Mn1 | 2.08 |
| O3 | 0.88 | 0.179 0.844 0.453 | 0.58 | Sb3 | 2.09 |
| O7 | 0.88 | 0.679 0.000 0.234 | 0.59 | Sb3 | 2.13 |
| O10 | 0.88 | 0.143 0.281 0.531 | 0.62 | Mn3 | 2.02 |
| O9 | 0.88 | 0.214 0.594 0.953 | 0.58 | V | 2.03 |
| O6 | 0.88 | 0.857 0.156 0.953 | 0.64 | Mn2 | 2.11 |
| O8 | 0.88 | 0.321 0.438 0.234 | 0.57 | Mn1 | 2.14 |
| O4 | 0.88 | 0.321 0.969 0.172 | 0.57 | Mn2 | 1.98 |
| O2 | 0.87 | 0.143 0.594 0.734 | 0.62 | Mn3 | 2.14 |
| O1 | 0.87 | 0.821 0.281 0.703 | 0.61 | Mn3 | 1.71 |
| O13 | 0.86 | 0.857 0.844 0.844 | 0.59 | Mn3 | 1.69 |
| V | 0.84 | 0.500 0.406 0.859 | 0.54 | O1 | 1.86 |
| Mn1 | 0.72 | 0.964 0.719 0.328 | 0.47 | O12 | 1.83 |
| Mn3 | 0.72 | 0.893 0.938 0.688 | 0.45 | O13 | 1.80 |
| Mn2 | 0.72 | 0.536 0.812 0.078 | 0.46 | O11 | 1.76 |

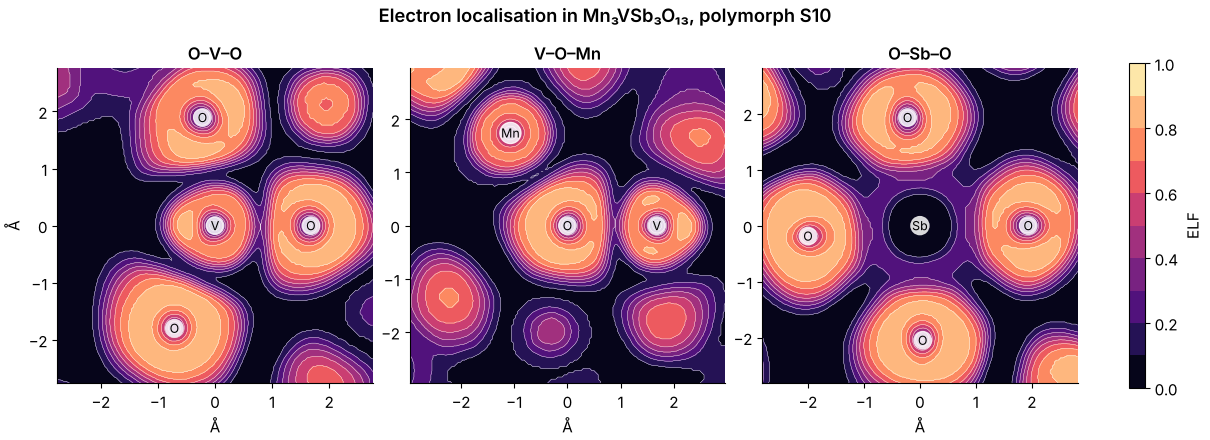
The electron localisation function of the valence electrons in planes through O–V–O, V–O–Mn and O–Sb–O. Atoms within 0.35 Å of a plane are labelled, and values inside their cores mean nothing. Any specks or ragged edges where the density is low are numerical noise.

VASP averages an electron's electrostatic energy in the smooth density over a small sphere round each nucleus. Between atoms of one element, a lower energy tends to bind the core electrons more tightly. It isn't a core level, which also feels exchange and correlation, and the true shape of the atom's own shells inside its sphere. So calculated core levels can split by more or less. These are VASP's values in eV, with the atoms in order of atomic number.

```
 average (electrostatic) potential at core
       1-118.4184       2-118.2754       3-119.1946       4-118.4075       5-118.8123
       6-118.3417       7-118.7460       8-118.7463       9-118.2550      10-118.9249
      11-118.4863      12-119.0944      13-119.0669      14-101.9594      15 -94.2735
      16 -92.5027      17 -92.7251      18 -87.7585      19 -87.5571      20 -88.0238
```

| Site | Energy at the core (eV) | Below the element's mean (eV) | Madelung potential of the Bader charges (V) | Of the nominal charges (V) |
| --- | --- | --- | --- | --- |
| Mn1 | -94.273 | +1.11 | -22.36 | -32.62 |
| Mn2 | -92.503 | -0.66 | -18.89 | -26.50 |
| Mn3 | -92.725 | -0.44 | -18.53 | -23.58 |
| V | -101.959 | 0.00 | -24.96 | -47.62 |
| Sb1 | -87.758 | -0.02 | -29.88 | -47.68 |
| Sb2 | -87.557 | -0.22 | -31.81 | -53.08 |
| Sb3 | -88.024 | +0.24 | -30.82 | -52.05 |
| O1 | -118.418 | -0.26 | +15.36 | +29.97 |
| O2 | -118.275 | -0.40 | +15.17 | +29.89 |
| O3 | -119.195 | +0.52 | +16.90 | +23.71 |
| O4 | -118.407 | -0.27 | +15.12 | +19.69 |
| O5 | -118.812 | +0.14 | +16.98 | +26.66 |
| O6 | -118.342 | -0.33 | +15.51 | +27.87 |
| O7 | -118.746 | +0.07 | +16.93 | +22.39 |
| O8 | -118.746 | +0.07 | +16.88 | +22.37 |
| O9 | -118.255 | -0.42 | +15.36 | +28.15 |
| O10 | -118.925 | +0.25 | +17.01 | +26.56 |
| O11 | -118.486 | -0.19 | +14.93 | +19.38 |
| O12 | -119.094 | +0.42 | +16.78 | +23.70 |
| O13 | -119.067 | +0.39 | +13.09 | +28.51 |

The Madelung potentials are Ewald sums over point charges at the other nuclei. A higher one binds electrons more tightly, but it leaves out the atom's own charge and the shapes of its neighbours, so it need not follow small shifts. Their energy, E = ½ Σ qV, is -17.37 eV per atom with the Bader charges and -45.63 with the nominal ones.

## Thermal expansion and heat capacity of polymorph S10

The phonons here are calculated in the learned interatomic potential that was used for the structure search.

A harmonic crystal doesn't expand. A real one does because its frequencies change with strain, so that straining it can lower the phonons' free energy at the cost of some elastic energy. Two routes are taken. The first expands to first order about the static structure, which gives every direction. The second finds the least of the free energy over several volumes, which also gives the bulk modulus against temperature, but it keeps the static shape of the cell at each volume. Neither includes the change of frequency that the phonons' own amplitudes bring.

### Polymorph S10

The structure (P1, 20 atoms) was taken from DFT and relaxed again in the learned potential, since phonons need a structure at rest in the forces that are used. Its volume went from 11.979 to 11.940 Å³ per atom, a change of −0.3%, and the furthest that an atom moved within the cell was 0.079 Å. The conventional cell is then a = 4.666, b = 5.135 and c = 10.283 Å, with α = 75.8°, β = 88.0° and γ = 89.6°.

The force constants come from moving each of the 20 atoms of the primitive cell by ±0.02 Å along three axes, in a supercell of 3480 atoms whose shortest repeat is 35.0 Å. On a mesh of 12×12×6 wave vectors, which avoids Γ, the frequencies reach 27.60 THz and average 11.85 THz. The lowest is 0.40 THz, so none is imaginary.

The mesh's modes are spread as follows, per atom of the crystal. Each mode is divided among the elements by their shares of its kinetic energy.

| Frequency (THz) | All | O | V | Mn | Sb |
| --- | --- | --- | --- | --- | --- |
| 0.00 to 0.92 | 0.0024 | 0.0006 | 0.0002 | 0.0005 | 0.0011 |
| 0.92 to 1.84 | 0.0192 | 0.0048 | 0.0011 | 0.0042 | 0.0091 |
| 1.84 to 2.76 | 0.0802 | 0.0183 | 0.0051 | 0.0200 | 0.0369 |
| 2.76 to 3.68 | 0.1330 | 0.0263 | 0.0069 | 0.0443 | 0.0555 |
| 3.68 to 4.60 | 0.1752 | 0.0389 | 0.0126 | 0.0674 | 0.0564 |
| 4.60 to 5.52 | 0.1918 | 0.0567 | 0.0112 | 0.0732 | 0.0506 |
| 5.52 to 6.44 | 0.1795 | 0.0747 | 0.0098 | 0.0556 | 0.0395 |
| 6.44 to 7.36 | 0.1567 | 0.0768 | 0.0082 | 0.0410 | 0.0307 |
| 7.36 to 8.28 | 0.1476 | 0.0827 | 0.0050 | 0.0305 | 0.0294 |
| 8.28 to 9.20 | 0.1483 | 0.0902 | 0.0057 | 0.0238 | 0.0287 |
| 9.20 to 10.12 | 0.1694 | 0.1132 | 0.0082 | 0.0261 | 0.0219 |
| 10.12 to 11.04 | 0.1963 | 0.1250 | 0.0178 | 0.0303 | 0.0231 |
| 11.04 to 11.96 | 0.1167 | 0.0900 | 0.0056 | 0.0098 | 0.0113 |
| 11.96 to 12.88 | 0.0537 | 0.0422 | 0.0033 | 0.0032 | 0.0050 |
| 12.88 to 13.80 | 0.0823 | 0.0638 | 0.0099 | 0.0029 | 0.0058 |
| 13.80 to 14.72 | 0.0860 | 0.0743 | 0.0064 | 0.0014 | 0.0039 |
| 14.72 to 15.64 | 0.1093 | 0.0983 | 0.0039 | 0.0023 | 0.0048 |
| 15.64 to 16.56 | 0.1238 | 0.1125 | 0.0052 | 0.0025 | 0.0037 |
| 16.56 to 17.48 | 0.1267 | 0.1169 | 0.0024 | 0.0028 | 0.0047 |
| 17.48 to 18.40 | 0.0866 | 0.0791 | 0.0017 | 0.0024 | 0.0033 |
| 18.40 to 19.32 | 0.1348 | 0.1220 | 0.0035 | 0.0016 | 0.0078 |
| 19.32 to 20.24 | 0.0845 | 0.0782 | 0.0014 | 0.0008 | 0.0041 |
| 20.24 to 21.16 | 0.1297 | 0.1220 | 0.0005 | 0.0012 | 0.0060 |
| 21.16 to 22.08 | 0.0662 | 0.0628 | 0.0004 | 0.0011 | 0.0019 |
| 22.08 to 23.00 | 0.0564 | 0.0528 | 0.0012 | 0.0004 | 0.0020 |
| 23.00 to 23.92 | 0.0436 | 0.0413 | 0.0005 | 0.0004 | 0.0015 |
| 23.92 to 24.84 | 0.0500 | 0.0474 | 0.0011 | 0.0004 | 0.0011 |
| 26.68 to 27.60 | 0.0500 | 0.0384 | 0.0114 | 0.0001 | 0.0001 |

#### Heat capacity and entropy

With x = hν/kT, a mode adds k·x²eˣ/(eˣ − 1)² to the heat capacity, k[x/(eˣ − 1) − ln(1 − e⁻ˣ)] to the entropy, and hν/2 + kT ln(1 − e⁻ˣ) to the free energy. These are averaged over the mesh, and given per atom. The mean square frequency is 181.67 THz², which corresponds to a Debye temperature of (h/k)·√(5⟨ν²⟩/3) = 835 K.

| T (K) | Free energy (meV) | Energy (meV) | Entropy (k) | Cv (k) | Cv (J/(g K)) |
| --- | --- | --- | --- | --- | --- |
| 0 | 73.49 | 73.49 | 0.0000 | 0.0000 | 0.0000 |
| 30 | 73.47 | 73.54 | 0.0256 | 0.0782 | 0.0165 |
| 40 | 73.43 | 73.64 | 0.0590 | 0.1616 | 0.0341 |
| 50 | 73.36 | 73.82 | 0.1056 | 0.2620 | 0.0552 |
| 75 | 72.98 | 74.68 | 0.2637 | 0.5390 | 0.1136 |
| 100 | 72.20 | 76.14 | 0.4566 | 0.8128 | 0.1713 |
| 125 | 71.00 | 78.17 | 0.6656 | 1.0664 | 0.2247 |
| 150 | 69.33 | 80.72 | 0.8807 | 1.2961 | 0.2731 |
| 200 | 64.61 | 87.17 | 1.3087 | 1.6814 | 0.3544 |
| 250 | 58.08 | 95.07 | 1.7170 | 1.9748 | 0.4162 |
| 300 | 49.85 | 104.08 | 2.0973 | 2.1931 | 0.4622 |
| 350 | 40.05 | 113.89 | 2.4482 | 2.3551 | 0.4964 |
| 400 | 28.80 | 124.31 | 2.7710 | 2.4763 | 0.5219 |
| 450 | 16.21 | 135.19 | 3.0682 | 2.5683 | 0.5413 |
| 500 | 2.39 | 146.41 | 3.3426 | 2.6391 | 0.5562 |
| 600 | −28.58 | 169.62 | 3.8332 | 2.7384 | 0.5771 |
| 700 | −63.49 | 193.51 | 4.2605 | 2.8026 | 0.5907 |
| 800 | −101.86 | 217.86 | 4.6378 | 2.8461 | 0.5998 |
| 900 | −143.31 | 242.52 | 4.9749 | 2.8769 | 0.6063 |
| 1000 | −187.51 | 267.42 | 5.2792 | 2.8994 | 0.6111 |

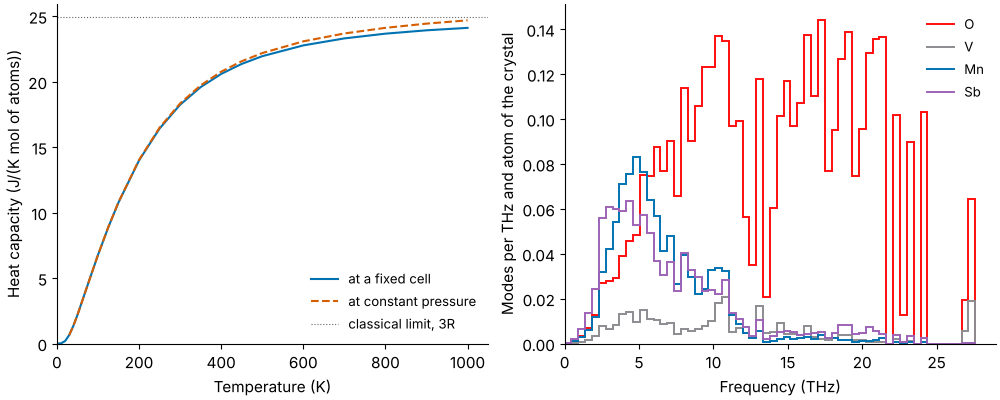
The lattice's heat capacity in S10 (left), and the density of the phonons from which it comes, divided among the elements by their shares of each mode's kinetic energy (right).

#### Stiffness

The cell was strained by ±0.6% in each of the six Voigt directions, with shears as engineering strains, and its atoms were relaxed each time. x, y and z are the Cartesian axes in which the conventional cell's unit vectors are a = (−0.999, 0.036, 0.010), b = (0.030, 1.000, 0.007), c = (−0.035, 0.252, −0.967). Stresses are in GPa, and positive in tension.

| Strain | xx | yy | zz | yz | xz | xy | Energy (meV/atom) | Largest shift (Å) |
| --- | --- | --- | --- | --- | --- | --- | --- | --- |
| +xx | 1.049 | 0.585 | 0.614 | 0.004 | −0.081 | −0.010 | 0.235 | 0.011 |
| −xx | −1.069 | −0.609 | −0.639 | −0.003 | 0.085 | 0.008 | 0.238 | 0.011 |
| +yy | 0.583 | 1.501 | 0.680 | 0.000 | −0.063 | 0.011 | 0.337 | 0.006 |
| −yy | −0.611 | −1.539 | −0.708 | 0.000 | 0.065 | −0.011 | 0.343 | 0.006 |
| +zz | 0.612 | 0.684 | 1.681 | 0.029 | −0.004 | −0.020 | 0.378 | 0.008 |
| −zz | −0.642 | −0.704 | −1.734 | −0.028 | 0.007 | 0.019 | 0.386 | 0.007 |
| +yz | 0.001 | −0.001 | 0.028 | 0.343 | 0.003 | 0.042 | 0.077 | 0.009 |
| −yz | −0.006 | −0.001 | −0.029 | −0.346 | −0.003 | −0.046 | 0.077 | 0.009 |
| +xz | −0.086 | −0.064 | −0.008 | 0.003 | 0.473 | −0.007 | 0.106 | 0.010 |
| −xz | 0.081 | 0.064 | 0.002 | −0.003 | −0.473 | 0.007 | 0.106 | 0.010 |
| +xy | −0.016 | 0.010 | −0.024 | 0.049 | −0.004 | 0.303 | 0.068 | 0.011 |
| −xy | 0.003 | −0.012 | 0.015 | −0.040 | 0.009 | −0.318 | 0.071 | 0.010 |

Each column of the stiffness is the difference between two such stresses over 0.012. So C₁₁ = (1.049 − (−1.069))/0.012 = 176.5 GPa. Making the matrix symmetric and giving it the relaxed structure's symmetry changes no entry by more than 0.1 GPa.

| C (GPa) | xx | yy | zz | yz | xz | xy |
| --- | --- | --- | --- | --- | --- | --- |
| xx | 176.5 | 99.5 | 104.5 | 0.6 | −13.9 | −1.5 |
| yy | 99.5 | 253.4 | 115.7 | 0.1 | −10.7 | 1.9 |
| zz | 104.5 | 115.7 | 284.5 | 4.8 | −0.9 | −3.3 |
| yz | 0.6 | 0.1 | 4.8 | 57.4 | 0.5 | 7.4 |
| xz | −13.9 | −10.7 | −0.9 | 0.5 | 78.8 | −1.1 |
| xy | −1.5 | 1.9 | −3.3 | 7.4 | −1.1 | 51.8 |

Its least eigenvalue is 46.4 GPa, so it resists every strain. Its inverse is the compliance S, and one over the sum of S's upper left nine entries is the static bulk modulus under even pressure, 141.0 GPa.

#### Grüneisen parameters

The force constants were calculated again in each of the twelve strained cells. A mode with eigenvector e and angular frequency ω then has γᵢ = −⟨e|∂D/∂εᵢ|e⟩/(2ω²) = −∂ln ω/∂εᵢ, where D is the dynamical matrix, and its volume parameter is the mean of γ along x, y and z. The optical modes at Γ are these. Modes within 0.005 THz share their mean. No separate long-range electric term is added to the phonons, so the splitting of longitudinal from transverse optical modes is missing at Γ and rough near it.

| Mode | THz | Mostly | γ xx | γ yy | γ zz | γ volume |
| --- | --- | --- | --- | --- | --- | --- |
| 4 | 2.89 | Sb 45% | 0.80 | −0.98 | 1.61 | 0.48 |
| 5 | 3.04 | Mn 49% | 2.44 | 3.20 | 0.26 | 1.96 |
| 6 | 3.61 | O 41% | 0.63 | 0.31 | −0.90 | 0.02 |
| 7 | 3.81 | Mn 34% | 2.81 | 2.74 | −0.35 | 1.74 |
| 8 | 4.26 | Mn 50% | 3.13 | 4.42 | −0.28 | 2.42 |
| 9 | 4.70 | Mn 74% | 1.72 | 0.70 | 1.52 | 1.31 |
| 10 | 5.25 | Mn 66% | 1.16 | 0.27 | 0.18 | 0.54 |
| 11 | 5.32 | Sb 50% | −0.23 | 0.49 | 0.27 | 0.18 |
| 12 | 5.66 | O 39% | 0.65 | 0.43 | 0.31 | 0.46 |
| 13 | 5.85 | Mn 40% | 0.75 | 0.40 | 1.56 | 0.90 |
| 14 | 6.01 | O 72% | 0.39 | 0.46 | −0.10 | 0.25 |
| 15 | 6.07 | O 42% | 0.81 | 0.27 | 1.20 | 0.76 |
| 16 | 6.43 | O 45% | 0.54 | 0.39 | 0.60 | 0.51 |
| 17 | 6.89 | Mn 40% | 0.97 | 0.75 | 0.99 | 0.90 |
| 18 | 7.06 | Sb 44% | 1.45 | 0.54 | 1.16 | 1.05 |
| 19 | 7.29 | O 69% | 0.91 | 0.34 | 0.48 | 0.58 |
| 20 | 7.85 | O 53% | 0.93 | 0.58 | 0.75 | 0.75 |
| 21 | 7.91 | Mn 43% | 1.43 | 1.41 | 1.22 | 1.36 |
| 22 | 8.21 | O 44% | 1.71 | 1.97 | 1.10 | 1.59 |
| 23 | 8.64 | O 53% | 0.48 | 0.79 | 0.46 | 0.58 |
| 24 | 8.73 | O 74% | 0.53 | 0.35 | 0.52 | 0.47 |
| 25 | 9.23 | O 56% | 0.78 | 1.43 | 1.19 | 1.13 |
| 26 | 9.66 | O 85% | 0.87 | 0.08 | −0.22 | 0.25 |
| 27 | 9.76 | O 89% | 0.70 | 0.20 | 0.08 | 0.33 |
| 28 | 10.08 | O 69% | 0.77 | 0.78 | 0.83 | 0.79 |
| 29 | 10.20 | O 83% | 0.78 | 0.46 | 0.49 | 0.57 |
| 30 | 10.41 | O 68% | 1.17 | 0.75 | 1.01 | 0.98 |
| 31 | 10.65 | O 52% | 1.07 | 1.36 | 0.98 | 1.14 |
| 32 | 10.71 | O 56% | 1.18 | 0.61 | 1.28 | 1.02 |
| 33 | 11.19 | O 58% | 1.74 | 1.38 | 2.00 | 1.71 |
| 34 | 11.77 | O 79% | 0.91 | 0.70 | 0.69 | 0.77 |
| 35 | 12.10 | O 90% | 1.21 | 0.36 | 0.77 | 0.78 |
| 36 | 12.63 | O 76% | 1.04 | −0.15 | 1.88 | 0.92 |
| 37 | 13.15 | O 79% | 1.46 | 0.93 | 1.99 | 1.46 |
| 38 | 13.71 | O 84% | 1.24 | 1.38 | 1.44 | 1.35 |
| 39 | 14.37 | O 88% | 1.20 | 1.02 | 1.63 | 1.28 |
| 40 | 14.49 | O 86% | 1.17 | 1.22 | 1.73 | 1.38 |
| 41 | 15.49 | O 86% | 1.00 | 1.37 | 1.70 | 1.36 |
| 42 | 15.81 | O 93% | 1.25 | 1.47 | 1.52 | 1.41 |
| 43 | 16.16 | O 87% | 0.85 | 1.50 | 1.23 | 1.19 |
| 44 | 16.36 | O 94% | 0.93 | 1.06 | 1.40 | 1.13 |
| 45 | 16.63 | O 88% | 0.94 | 1.61 | 1.17 | 1.24 |
| 46 | 17.14 | O 97% | 0.72 | 1.09 | 1.66 | 1.16 |
| 47 | 18.04 | O 98% | 0.99 | 1.55 | 1.25 | 1.26 |
| 48 | 18.40 | O 86% | 0.56 | 1.09 | 1.85 | 1.17 |
| 49 | 18.78 | O 90% | 0.77 | 0.98 | 1.80 | 1.18 |
| 50 | 19.03 | O 90% | 0.87 | 1.10 | 1.67 | 1.21 |
| 51 | 19.61 | O 92% | 0.76 | 1.25 | 1.18 | 1.07 |
| 52 | 19.68 | O 91% | 0.85 | 1.39 | 1.31 | 1.18 |
| 53 | 20.03 | O 96% | 0.76 | 1.42 | 1.09 | 1.09 |
| 54 | 20.62 | O 95% | 0.66 | 0.96 | 1.18 | 0.93 |
| 55 | 20.91 | O 96% | 0.84 | 1.33 | 0.85 | 1.01 |
| 56 | 21.09 | O 97% | 0.83 | 1.00 | 1.14 | 0.99 |
| 57 | 22.43 | O 95% | 1.01 | 1.17 | 1.32 | 1.17 |
| 58 | 22.94 | O 93% | 1.01 | 0.78 | 1.64 | 1.14 |
| 59 | 24.24 | O 94% | 0.96 | 0.69 | 1.54 | 1.06 |
| 60 | 26.86 | O 77% | 0.09 | 0.70 | 0.07 | 0.29 |

Over the whole mesh, with the branches numbered by frequency at each wave vector:

| Branch | Range (THz) | Mean γ | Its standard deviation | Heat capacity at 300 K (k) | Mostly |
| --- | --- | --- | --- | --- | --- |
| 1 | 0.40 to 2.78 | 0.84 | 0.64 | 0.990 | Sb 46% |
| 2 | 0.48 to 3.08 | 0.44 | 0.39 | 0.987 | Sb 47% |
| 3 | 0.82 to 3.48 | 0.88 | 0.49 | 0.982 | Sb 46% |
| 4 | 2.30 to 3.74 | 0.95 | 0.48 | 0.978 | Sb 44% |
| 5 | 2.69 to 3.97 | 1.67 | 0.96 | 0.973 | Mn 42% |
| 6 | 3.60 to 4.21 | 1.50 | 1.17 | 0.968 | Mn 38% |
| 7 | 3.83 to 4.40 | 1.26 | 0.66 | 0.964 | Mn 38% |
| 8 | 4.20 to 4.65 | 0.95 | 0.57 | 0.959 | Mn 37% |
| 9 | 4.42 to 4.93 | 0.77 | 0.29 | 0.955 | Mn 44% |
| 10 | 4.69 to 5.24 | 0.56 | 0.22 | 0.950 | Mn 42% |
| 11 | 5.00 to 5.42 | 0.40 | 0.23 | 0.945 | Mn 36% |
| 12 | 5.15 to 5.73 | 0.32 | 0.24 | 0.940 | O 37% |
| 13 | 5.39 to 5.90 | 0.47 | 0.17 | 0.935 | O 36% |
| 14 | 5.60 to 6.09 | 0.56 | 0.16 | 0.929 | O 40% |
| 15 | 5.94 to 6.43 | 0.64 | 0.22 | 0.923 | O 47% |
| 16 | 6.21 to 6.77 | 0.72 | 0.22 | 0.917 | O 46% |
| 17 | 6.42 to 7.02 | 0.83 | 0.24 | 0.909 | O 50% |
| 18 | 6.71 to 7.24 | 0.97 | 0.23 | 0.902 | O 48% |
| 19 | 7.08 to 7.50 | 0.89 | 0.28 | 0.894 | O 48% |
| 20 | 7.26 to 7.98 | 0.90 | 0.28 | 0.884 | O 58% |
| 21 | 7.74 to 8.32 | 0.88 | 0.28 | 0.874 | O 58% |
| 22 | 7.97 to 8.55 | 0.88 | 0.21 | 0.867 | O 52% |
| 23 | 8.29 to 8.79 | 0.89 | 0.18 | 0.858 | O 58% |
| 24 | 8.57 to 9.14 | 0.79 | 0.13 | 0.848 | O 65% |
| 25 | 8.81 to 9.45 | 0.76 | 0.14 | 0.839 | O 68% |
| 26 | 9.12 to 9.69 | 0.66 | 0.13 | 0.830 | O 69% |
| 27 | 9.43 to 9.98 | 0.67 | 0.15 | 0.821 | O 68% |
| 28 | 9.74 to 10.22 | 0.82 | 0.20 | 0.812 | O 63% |
| 29 | 9.92 to 10.43 | 0.88 | 0.20 | 0.804 | O 66% |
| 30 | 10.16 to 10.68 | 1.06 | 0.19 | 0.796 | O 62% |
| 31 | 10.49 to 10.86 | 1.27 | 0.25 | 0.789 | O 60% |
| 32 | 10.71 to 11.10 | 1.10 | 0.21 | 0.781 | O 66% |
| 33 | 10.99 to 11.48 | 0.93 | 0.20 | 0.770 | O 74% |
| 34 | 11.36 to 11.80 | 0.82 | 0.11 | 0.756 | O 80% |
| 35 | 11.60 to 12.25 | 0.88 | 0.12 | 0.742 | O 77% |
| 36 | 12.52 to 13.29 | 1.13 | 0.09 | 0.708 | O 81% |
| 37 | 12.97 to 13.51 | 1.27 | 0.11 | 0.696 | O 75% |
| 38 | 13.68 to 14.47 | 1.39 | 0.08 | 0.663 | O 86% |
| 39 | 14.34 to 14.92 | 1.33 | 0.09 | 0.646 | O 88% |
| 40 | 14.51 to 15.24 | 1.32 | 0.11 | 0.635 | O 90% |
| 41 | 15.20 to 15.72 | 1.44 | 0.18 | 0.616 | O 90% |
| 42 | 15.69 to 16.13 | 1.30 | 0.05 | 0.599 | O 92% |
| 43 | 16.04 to 16.52 | 1.26 | 0.10 | 0.586 | O 89% |
| 44 | 16.24 to 16.92 | 1.18 | 0.06 | 0.574 | O 92% |
| 45 | 16.60 to 17.31 | 1.16 | 0.05 | 0.559 | O 92% |
| 46 | 17.08 to 17.61 | 1.13 | 0.08 | 0.546 | O 92% |
| 47 | 17.40 to 18.29 | 1.11 | 0.07 | 0.530 | O 92% |
| 48 | 17.86 to 18.53 | 1.10 | 0.05 | 0.512 | O 90% |
| 49 | 18.43 to 18.99 | 1.14 | 0.05 | 0.499 | O 90% |
| 50 | 18.78 to 19.34 | 1.17 | 0.08 | 0.487 | O 90% |
| 51 | 18.91 to 19.72 | 1.17 | 0.09 | 0.475 | O 92% |
| 52 | 19.67 to 20.19 | 1.17 | 0.11 | 0.456 | O 93% |
| 53 | 20.04 to 20.71 | 0.99 | 0.06 | 0.439 | O 93% |
| 54 | 20.48 to 20.93 | 0.98 | 0.05 | 0.430 | O 94% |
| 55 | 20.88 to 21.39 | 0.99 | 0.03 | 0.417 | O 95% |
| 56 | 21.10 to 21.58 | 1.00 | 0.02 | 0.409 | O 95% |
| 57 | 22.15 to 22.52 | 1.18 | 0.01 | 0.379 | O 94% |
| 58 | 22.87 to 23.41 | 1.15 | 0.01 | 0.355 | O 94% |
| 59 | 24.04 to 24.27 | 1.06 | 0.01 | 0.327 | O 95% |
| 60 | 26.87 to 27.60 | 0.29 | 0.00 | 0.248 | O 77% |

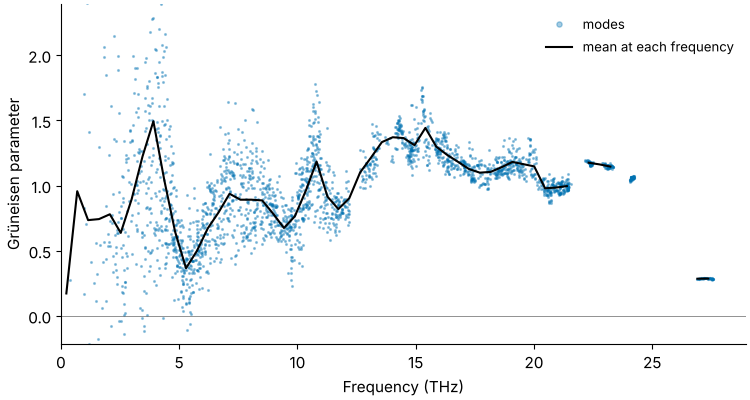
The volume Grüneisen parameters of 2,500 modes of S10 picked at random from the mesh, of which 29 lie outside the plot. A positive one softens as the crystal swells. Modes with a negative one hold 0.8% of the heat capacity at 300 K.

#### Expansion to first order

Warming at a fixed cell builds up a thermal pressure, positive in compression, whose slope with temperature is Σ c·γᵢ/V over the modes, where c is a mode's heat capacity. Letting the cell yield turns that into α = S·Σ c·γ/V. At 300 K, Cv = 2.1931 k per atom and V = 11.940 Å³ per atom, so Cv/V = 2.5360 MPa/K.

| Direction | γ, weighted by heat capacity | Thermal pressure's slope (MPa/K) | α (10⁻⁶/K) |
| --- | --- | --- | --- |
| xx | 1.026 | 2.601 | 11.58 |
| yy | 0.896 | 2.273 | 3.25 |
| zz | 0.908 | 2.302 | 2.67 |
| yz | −0.050 | −0.126 | −3.47 |
| xz | −0.012 | −0.029 | 2.27 |
| xy | 0.127 | 0.322 | 7.15 |

The first three add up to a volume coefficient of 17.5×10⁻⁶/K, and the shears are engineering strains. The tensor's principal values are 0.2, 4.3, 12.9×10⁻⁶/K. Zero-point motion alone swells the static cell by 0.68% in volume. The heat capacity at constant pressure adds T·V·α·C·α, which is 0.0120 k per atom at 300 K.

| T (K) | γ = αBV/Cv | α along a (10⁻⁶/K) | along b | along c | α volume | Volume over the static one (%) | Cp (J/(K mol of atoms)) |
| --- | --- | --- | --- | --- | --- | --- | --- |
| 30 | 1.038 | 0.74 | −0.03 | 0.08 | 0.67 | 0.684 | 0.650 |
| 40 | 1.053 | 1.49 | 0.10 | −0.01 | 1.40 | 0.685 | 1.344 |
| 50 | 1.036 | 2.30 | 0.28 | −0.11 | 2.23 | 0.687 | 2.178 |
| 75 | 0.986 | 4.15 | 0.76 | −0.15 | 4.36 | 0.695 | 4.483 |
| 100 | 0.964 | 5.69 | 1.16 | 0.09 | 6.42 | 0.708 | 6.763 |
| 125 | 0.959 | 6.97 | 1.51 | 0.52 | 8.38 | 0.727 | 8.877 |
| 150 | 0.960 | 8.01 | 1.84 | 1.04 | 10.20 | 0.750 | 10.794 |
| 200 | 0.966 | 9.56 | 2.47 | 2.06 | 13.31 | 0.809 | 14.019 |
| 250 | 0.970 | 10.58 | 3.01 | 2.91 | 15.71 | 0.882 | 16.487 |
| 300 | 0.973 | 11.28 | 3.45 | 3.57 | 17.49 | 0.965 | 18.335 |
| 350 | 0.974 | 11.77 | 3.78 | 4.07 | 18.81 | 1.056 | 19.716 |
| 400 | 0.975 | 12.13 | 4.03 | 4.45 | 19.79 | 1.153 | 20.758 |
| 450 | 0.975 | 12.39 | 4.23 | 4.73 | 20.54 | 1.254 | 21.558 |
| 500 | 0.976 | 12.58 | 4.39 | 4.95 | 21.11 | 1.358 | 22.182 |
| 600 | 0.976 | 12.85 | 4.60 | 5.26 | 21.91 | 1.573 | 23.077 |
| 700 | 0.976 | 13.02 | 4.74 | 5.46 | 22.42 | 1.795 | 23.679 |
| 800 | 0.976 | 13.14 | 4.84 | 5.59 | 22.77 | 2.021 | 24.108 |
| 900 | 0.976 | 13.21 | 4.91 | 5.69 | 23.02 | 2.250 | 24.430 |
| 1000 | 0.976 | 13.27 | 4.96 | 5.76 | 23.19 | 2.481 | 24.682 |

Under 30 K the mesh is too coarse for the few modes that count.

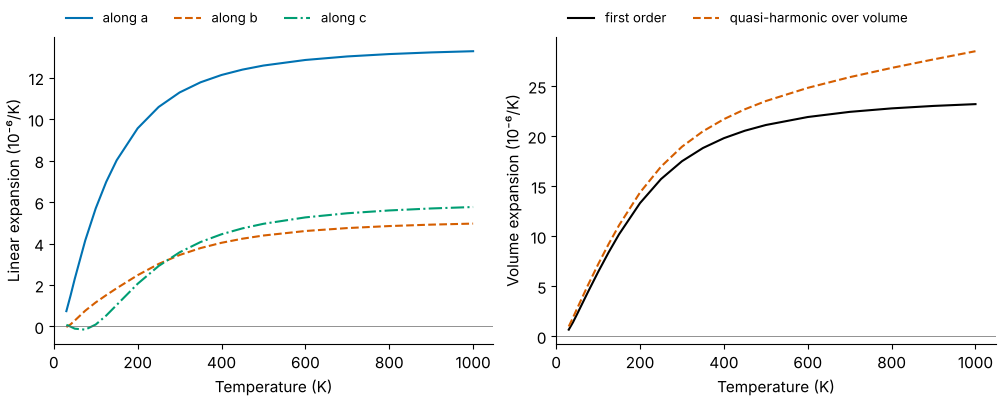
The coefficients of thermal expansion of S10, along the conventional cell's axes to first order (left) and of its volume (right). The quasi-harmonic curve ends where its least free energy leaves the volumes in the fit, or at 1,000 K.

#### The quasi-harmonic approximation over volume

At each of these volumes the cell's shape and the atoms were relaxed in the static potential, and the phonons were calculated again. Energies are in meV per atom, the static one being measured from the static minimum.

| Change (%) | Volume (Å³/atom) | Static energy | Static pressure (GPa) | Lowest mode (THz) | Mean (THz) | Phonons' free energy at 0 K | 300 K | 600 K | 900 K | In the fit |
| --- | --- | --- | --- | --- | --- | --- | --- | --- | --- | --- |
| −3.5 | 11.522 | 6.83 | 5.395 | 0.41 | 12.257 | 76.04 | 53.33 | −22.99 | −135.35 | yes |
| −2.0 | 11.701 | 2.17 | 2.968 | 0.41 | 12.079 | 74.93 | 51.86 | −25.34 | −138.69 | yes |
| −1.0 | 11.820 | 0.53 | 1.447 | 0.40 | 11.962 | 74.21 | 50.86 | −26.94 | −140.97 | yes |
| 0.0 | 11.940 | 0.00 | 0.000 | 0.40 | 11.846 | 73.49 | 49.85 | −28.58 | −143.31 | yes |
| 1.0 | 12.059 | 0.52 | −1.375 | 0.40 | 11.731 | 72.77 | 48.83 | −30.25 | −145.70 | yes |
| 2.0 | 12.178 | 2.03 | −2.679 | 0.39 | 11.617 | 72.06 | 47.80 | −31.96 | −148.15 | yes |
| 3.5 | 12.358 | 6.06 | −4.508 | 0.39 | 11.447 | 71.01 | 46.20 | −34.63 | −152.01 | yes |
| 5.0 | 12.537 | 12.06 | −6.194 | 0.39 | 11.295 | 70.07 | 44.72 | −37.11 | −155.58 | yes |
| 7.0 | 12.775 | 22.84 | −8.242 | 0.39 | 11.109 | 68.91 | 42.71 | −40.59 | −160.62 | yes |
| 9.5 | 13.074 | 39.94 | −9.918 | 0.40 | 10.956 | 67.96 | 41.49 | −42.53 | −163.39 | no |

Modes that are imaginary or under 0.1 THz are left out of the sums, and take their entropy with them. So the fit uses the longest run of volumes round the static one in which a real lowest mode keeps a third of its frequency, the share that is left out changes by under 0.05%, the cell relaxed, and the results lie on smooth curves.

The static energy is fitted by a third-order Birch–Murnaghan curve, which gives the calculated pressures within 0.02 GPa, and the phonons' free energy by a parabola, which misses it at 300 K by at most 0.070 meV per atom. Their sum F is least at the equilibrium volume. There B = V·∂²F/∂V², α = (∂s/∂V)/B with s the entropy, and Cp = Cv + T·V·B·α².

| T (K) | Volume (Å³/atom) | B (GPa) | α volume (10⁻⁶/K) | The same to first order | Cp (J/(K mol of atoms)) |
| --- | --- | --- | --- | --- | --- |
| 0 | 12.0207 | 139.1 | 0.0 | 0.0 | 0.000 |
| 50 | 12.0214 | 138.9 | 2.8 | 2.2 | 2.211 |
| 75 | 12.0226 | 138.6 | 5.0 | 4.4 | 4.532 |
| 100 | 12.0245 | 138.3 | 7.2 | 6.4 | 6.826 |
| 125 | 12.0270 | 137.9 | 9.2 | 8.4 | 8.952 |
| 150 | 12.0298 | 137.5 | 11.1 | 10.2 | 10.879 |
| 200 | 12.0377 | 136.6 | 14.4 | 13.3 | 14.116 |
| 250 | 12.0471 | 135.7 | 17.0 | 15.7 | 16.587 |
| 300 | 12.0580 | 134.7 | 18.9 | 17.5 | 18.434 |
| 350 | 12.0699 | 133.7 | 20.5 | 18.8 | 19.813 |
| 400 | 12.0825 | 132.7 | 21.7 | 19.8 | 20.854 |
| 450 | 12.0960 | 131.7 | 22.7 | 20.5 | 21.653 |
| 500 | 12.1101 | 130.7 | 23.5 | 21.1 | 22.278 |
| 600 | 12.1392 | 128.7 | 24.8 | 21.9 | 23.179 |
| 700 | 12.1702 | 126.6 | 25.9 | 22.4 | 23.793 |
| 800 | 12.2022 | 124.5 | 26.8 | 22.8 | 24.240 |
| 900 | 12.2354 | 122.4 | 27.7 | 23.0 | 24.586 |
| 1000 | 12.2699 | 120.3 | 28.5 | 23.2 | 24.869 |

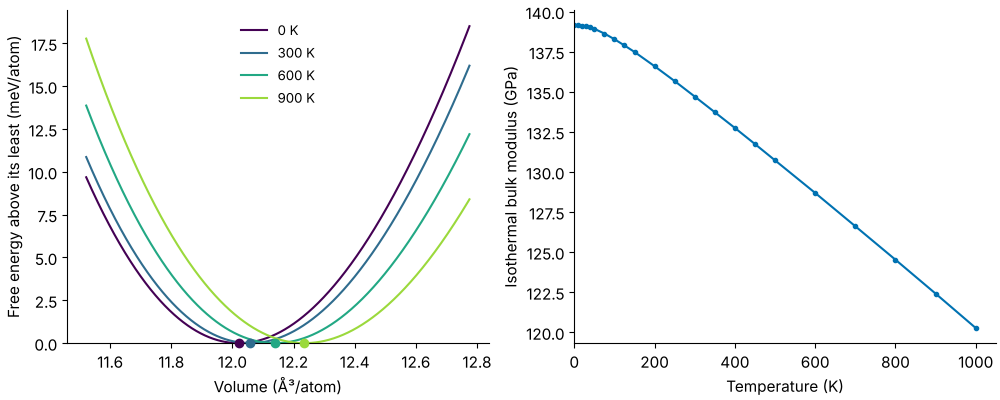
The fitted quasi-harmonic free energy of S10 against volume, each curve measured from its own lowest value, with a dot on each minimum that lies inside the range (left). The bulk modulus is the curvature at the minimum (right).

#### Error bars

The first-order calculation was repeated with a supercell of 1680 atoms, a mesh of 10×8×4 and strains of ±1.0%. Its lowest mode is 0.55 THz. At 300 K the two runs give the following.

| Run | α along a (10⁻⁶/K) | along b | along c | α volume | γ = αBV/Cv | Static B (GPa) | Cp (J/(K mol of atoms)) | Entropy (J/(K mol of atoms)) |
| --- | --- | --- | --- | --- | --- | --- | --- | --- |
| Main | 11.28 | 3.45 | 3.57 | 17.49 | 0.97 | 141.04 | 18.33 | 17.44 |
| Repeated | 11.25 | 3.45 | 3.60 | 17.46 | 0.97 | 141.06 | 18.33 | 17.44 |

The fit over volume was repeated without an outer volume.

| Fit | B (GPa) | α volume (10⁻⁶/K) |
| --- | --- | --- |
| All volumes | 134.70 | 18.94 |
| Without the smallest | 135.29 | 18.96 |
| Without the largest | 134.09 | 19.07 |

| Value | Source | Arithmetic | Change |
| --- | --- | --- | --- |
| Volume expansion, first order (10⁻⁶/K) | supercell, mesh and strain | 17.46 − 17.49 | −0.03 |
| Volume expansion, first order (10⁻⁶/K) | the two theories | 18.94 − 17.49 | 1.45 |
| Volume expansion, quasi-harmonic over volume (10⁻⁶/K) | the two theories | 17.49 − 18.94 | −1.45 |
| Volume expansion, quasi-harmonic over volume (10⁻⁶/K) | the fit's range | 19.07 − 18.94 | 0.13 |
| Grüneisen parameter, αBV/Cv | supercell, mesh and strain | 0.97 − 0.97 | 0.00 |
| Grüneisen parameter, αBV/Cv | the two theories | 1.45 × 0.0556, which is BV/Cv in 10⁶ K | 0.08 |
| Cp (J/(K mol of atoms)) | supercell, mesh and strain | 18.33 − 18.33 | 0.00 |
| Cp (J/(K mol of atoms)) | the expansion's bar | 2 × 1.45/17.49 × 0.10, which is Cp − Cv | 0.02 |
| Vibrational entropy (J/(K mol of atoms)) | supercell, mesh and strain | 17.44 − 17.44 | 0.00 |
| Static bulk modulus (GPa) | supercell, mesh and strain | 141.06 − 141.04 | 0.02 |
| Bulk modulus, quasi-harmonic over volume (GPa) | the fit's range | 134.09 − 134.70 | −0.61 |

A value's bar is the root of the sum of the squares of its changes, and at least one in the last place that is printed.

### The polymorph's values

| At 300 K | Value | Error bar | The bar covers |
| --- | --- | --- | --- |
| Volume expansion, first order (10⁻⁶/K) | 17.5 | ±1.5 | supercell, mesh and strain; the two theories |
| Volume expansion, quasi-harmonic over volume (10⁻⁶/K) | 18.9 | ±1.5 | the two theories; the fit's range |
| Grüneisen parameter, αBV/Cv | 0.97 | ±0.08 | supercell, mesh and strain; the two theories |
| Cp (J/(K mol of atoms)) | 18.33 | ±0.02 | supercell, mesh and strain; the expansion's bar |
| Vibrational entropy (J/(K mol of atoms)) | 17.44 | ±0.01 | supercell, mesh and strain |
| Static bulk modulus (GPa) | 141.0 | ±0.1 | supercell, mesh and strain |
| Bulk modulus, quasi-harmonic over volume (GPa) | 134.7 | ±0.6 | the fit's range |
| Cp (J/(g K)) | 0.465 | ±0.001 | supercell, mesh and strain; the expansion's bar |
| Debye temperature of the hot limit, from the mean square frequency (K) | 835 | not calculated | nothing |

The linear expansion of S10 at 300 K, to first order and in 10⁻⁶/K, is:

| Run | Along a | Along b | Along c | Least principal value | Middle | Greatest |
| --- | --- | --- | --- | --- | --- | --- |
| Main | 11.3 | 3.4 | 3.6 | 0.2 | 4.3 | 12.9 |
| Repeated with other settings | 11.2 | 3.5 | 3.6 | 0.2 | 4.4 | 12.9 |

No bar covers anharmonicity beyond the quasi-harmonic level or the functional's error. The potential has no spins, so magnetic order, its heat capacity and its coupling to the lattice are left out. No separate long-range electric term is added to the phonons, so the splitting of longitudinal from transverse optical modes is missing at Γ and rough near it. Values above room temperature assume that the phase survives.

## Thermal conductivity of the lattice of polymorph S10

The phonons here are calculated in the learned interatomic potential that was used for the structure search.

Phonons carry heat in two ways. Each mode travels as a particle until it is scattered, which gives κ = Σ c·v·v·τ/V from its heat capacity c, group velocity v and lifetime τ. Where branches lie closer together than their widths, heat also passes between them like a wave. That second part, the coherence, comes from the terms of the Green–Kubo formula that join two different branches at one wave vector, each weighted by a Lorentzian of their difference in frequency with the sum of their widths. It is negligible in simple crystals, but its share grows with temperature, and it can dominate in large or soft cells. Both need the modes' widths, and so the cubic part of the energy.

### Polymorph S10

The structure (20 atoms in the primitive cell) is at rest in the potential, and its harmonic constants come from a supercell of 3480 atoms.

#### How anharmonic it is

Six supercells were drawn at each temperature from the harmonic phonons' own distribution of displacements, with zero-point motion and without modes under 0.3 THz. The measure is the rms of the force that the harmonic constants miss, over the rms of the whole force. The test's supercell is smaller than the phonons', and has harmonic constants of its own. Perturbation theory is taken here to be rough where that passes 0.4.

| T (K) | All atoms | O | V | Mn | Sb |
| --- | --- | --- | --- | --- | --- |
| 100 | 0.170 | 0.161 | 0.176 | 0.216 | 0.174 |
| 300 | 0.204 | 0.197 | 0.202 | 0.258 | 0.198 |
| 600 | 0.282 | 0.284 | 0.257 | 0.393 | 0.236 |

#### Third-order force constants

Each atom of the primitive cell was moved by ±0.03 Å along each axis, together with each atom within 4.86 Å of it, in a supercell of 160 atoms. That took 28,152 supercells. From the force F on a third atom, Φ = −[F(+,+) − F(+,−) − F(−,+) + F(−,−)]/(4h²), where h is the step. The constants were kept for the 14,720 ordered sets of three atoms, the first in the primitive cell, that all lie within that range of one another. They should not depend on the order of the three, and averaging over the orders changed them by 0.30%. They should also sum to zero over any one atom, since moving the whole crystal costs nothing. The cut-off breaks that rule slightly, and restoring it changed them by 1.50%.

#### Widths

A mode decays into two others, or merges with one, at a rate given by the golden rule, and its width is that rate over 2π. The sum runs over a mesh of 324 wave vectors, of which 163 are distinct, with tetrahedra for the conservation of energy. Natural isotopes add a width that doesn't depend on temperature. Widths here are full widths in THz, and a lifetime is τ = 1/(2π × width). These are the optical modes at Γ. The rule fails for a mode that is wider than its frequency, and overstates the isotopes' width in a flat branch. No separate long-range electric term is added to the phonons, so the splitting of longitudinal from transverse optical modes is missing at Γ and rough near it.

| Mode | THz | Width at 100 K | 300 K | 600 K | From isotopes | Lifetime at 300 K (ps) |
| --- | --- | --- | --- | --- | --- | --- |
| 4 | 2.89 | 0.0084 | 0.0478 | 0.1081 | 0.0001 | 3.32 |
| 5 | 3.04 | 0.0117 | 0.0531 | 0.1146 | 0.0001 | 2.99 |
| 6 | 3.61 | 0.0062 | 0.0354 | 0.0786 | 0.0000 | 4.49 |
| 7 | 3.81 | 0.0136 | 0.0673 | 0.1454 | 0.0001 | 2.36 |
| 8 | 4.26 | 0.0241 | 0.1128 | 0.2406 | 0.0001 | 1.41 |
| 9 | 4.70 | 0.0110 | 0.0583 | 0.1278 | 0.0000 | 2.73 |
| 10 | 5.25 | 0.0102 | 0.0519 | 0.1151 | 0.0001 | 3.06 |
| 11 | 5.32 | 0.0114 | 0.0555 | 0.1233 | 0.0004 | 2.84 |
| 12 | 5.66 | 0.0219 | 0.0875 | 0.1851 | 0.0001 | 1.82 |
| 13 | 5.85 | 0.0166 | 0.0741 | 0.1609 | 0.0002 | 2.14 |
| 14 | 6.01 | 0.0147 | 0.0721 | 0.1581 | 0.0001 | 2.20 |
| 15 | 6.07 | 0.0171 | 0.0728 | 0.1576 | 0.0001 | 2.18 |
| 16 | 6.43 | 0.0324 | 0.1144 | 0.2404 | 0.0003 | 1.39 |
| 17 | 6.89 | 0.0354 | 0.1238 | 0.2609 | 0.0003 | 1.28 |
| 18 | 7.06 | 0.0232 | 0.0901 | 0.1940 | 0.0003 | 1.76 |
| 19 | 7.29 | 0.0503 | 0.1547 | 0.3187 | 0.0005 | 1.03 |
| 20 | 7.85 | 0.0242 | 0.0973 | 0.2106 | 0.0003 | 1.63 |
| 21 | 7.91 | 0.0341 | 0.1297 | 0.2778 | 0.0003 | 1.22 |
| 22 | 8.21 | 0.0873 | 0.2859 | 0.5951 | 0.0006 | 0.555 |
| 23 | 8.64 | 0.0287 | 0.1010 | 0.2141 | 0.0005 | 1.57 |
| 24 | 8.73 | 0.0254 | 0.0991 | 0.2170 | 0.0004 | 1.60 |
| 25 | 9.23 | 0.0398 | 0.1471 | 0.3181 | 0.0008 | 1.08 |
| 26 | 9.66 | 0.0228 | 0.0757 | 0.1601 | 0.0006 | 2.08 |
| 27 | 9.76 | 0.0273 | 0.0966 | 0.2068 | 0.0011 | 1.63 |
| 28 | 10.08 | 0.0557 | 0.1734 | 0.3617 | 0.0006 | 0.914 |
| 29 | 10.20 | 0.0280 | 0.0958 | 0.2057 | 0.0012 | 1.64 |
| 30 | 10.41 | 0.0488 | 0.1503 | 0.3133 | 0.0010 | 1.05 |
| 31 | 10.65 | 0.0520 | 0.1657 | 0.3480 | 0.0006 | 0.957 |
| 32 | 10.71 | 0.0490 | 0.1631 | 0.3412 | 0.0008 | 0.971 |
| 33 | 11.19 | 0.0867 | 0.2421 | 0.4949 | 0.0011 | 0.655 |
| 34 | 11.77 | 0.0523 | 0.1432 | 0.2924 | 0.0006 | 1.11 |
| 35 | 12.10 | 0.0607 | 0.1654 | 0.3375 | 0.0012 | 0.955 |
| 36 | 12.63 | 0.1637 | 0.4605 | 0.9374 | 0.0006 | 0.345 |
| 37 | 13.15 | 0.1181 | 0.2992 | 0.6079 | 0.0025 | 0.527 |
| 38 | 13.71 | 0.1521 | 0.3810 | 0.7654 | 0.0001 | 0.418 |
| 39 | 14.37 | 0.1476 | 0.3667 | 0.7388 | 0.0050 | 0.428 |
| 40 | 14.49 | 0.1056 | 0.2751 | 0.5573 | 0.0016 | 0.575 |
| 41 | 15.49 | 0.1234 | 0.3096 | 0.6198 | 0.0026 | 0.510 |
| 42 | 15.81 | 0.1501 | 0.3169 | 0.6112 | 0.0055 | 0.494 |
| 43 | 16.16 | 0.0911 | 0.2199 | 0.4370 | 0.0038 | 0.711 |
| 44 | 16.36 | 0.0984 | 0.2325 | 0.4605 | 0.0041 | 0.673 |
| 45 | 16.63 | 0.0904 | 0.2006 | 0.3911 | 0.0025 | 0.784 |
| 46 | 17.14 | 0.0794 | 0.1972 | 0.3924 | 0.0049 | 0.788 |
| 47 | 18.04 | 0.1264 | 0.2843 | 0.5531 | 0.0037 | 0.553 |
| 48 | 18.40 | 0.1015 | 0.1956 | 0.3663 | 0.0101 | 0.774 |
| 49 | 18.78 | 0.1148 | 0.2255 | 0.4233 | 0.0019 | 0.700 |
| 50 | 19.03 | 0.1499 | 0.2764 | 0.5120 | 0.0055 | 0.565 |
| 51 | 19.61 | 0.1337 | 0.2628 | 0.4958 | 0.0016 | 0.602 |
| 52 | 19.68 | 0.1198 | 0.2274 | 0.4247 | 0.0000 | 0.700 |
| 53 | 20.03 | 0.1073 | 0.2010 | 0.3728 | 0.0026 | 0.782 |
| 54 | 20.62 | 0.1252 | 0.2167 | 0.3918 | 0.0125 | 0.694 |
| 55 | 20.91 | 0.2513 | 0.4220 | 0.7566 | 0.0018 | 0.375 |
| 56 | 21.09 | 0.1606 | 0.2767 | 0.4986 | 0.0071 | 0.561 |
| 57 | 22.43 | 0.1579 | 0.2547 | 0.4503 | 0.0153 | 0.590 |
| 58 | 22.94 | 0.1569 | 0.2481 | 0.4364 | 0.0059 | 0.626 |
| 59 | 24.24 | 0.2051 | 0.3172 | 0.5513 | 0.0111 | 0.485 |
| 60 | 26.86 | 0.1602 | 0.2115 | 0.3464 | 0.0000 | 0.753 |

Over the whole mesh at 300 K, with the branches numbered by frequency and the means weighted by heat capacity:

| Branch | Mean THz | Heat capacity (kJ/(m³ K)) | Mean speed (km/s) | Mean width (THz) | Particle conductivity (mW/(m K)) |
| --- | --- | --- | --- | --- | --- |
| 1 | 2.15 | 57.0 | 1.677 | 0.0409 | 561.4 |
| 2 | 2.40 | 56.9 | 1.897 | 0.0311 | 991.5 |
| 3 | 2.92 | 56.6 | 1.624 | 0.0409 | 762.5 |
| 4 | 3.21 | 56.6 | 1.270 | 0.0447 | 177.8 |
| 5 | 3.56 | 56.3 | 1.128 | 0.0639 | 146.9 |
| 6 | 3.89 | 56.0 | 0.739 | 0.0640 | 37.2 |
| 7 | 4.16 | 55.7 | 0.778 | 0.0649 | 38.3 |
| 8 | 4.42 | 55.5 | 0.692 | 0.0636 | 29.5 |
| 9 | 4.67 | 55.2 | 0.638 | 0.0643 | 24.5 |
| 10 | 4.92 | 54.9 | 0.659 | 0.0594 | 26.7 |
| 11 | 5.17 | 54.6 | 0.605 | 0.0584 | 22.3 |
| 12 | 5.39 | 54.4 | 0.681 | 0.0592 | 28.6 |
| 13 | 5.65 | 54.0 | 0.642 | 0.0627 | 22.9 |
| 14 | 5.88 | 53.7 | 0.590 | 0.0680 | 18.8 |
| 15 | 6.17 | 53.3 | 0.690 | 0.0932 | 17.9 |
| 16 | 6.42 | 53.0 | 0.803 | 0.0896 | 25.8 |
| 17 | 6.72 | 52.6 | 0.778 | 0.1039 | 20.4 |
| 18 | 7.01 | 52.1 | 0.700 | 0.1334 | 12.5 |
| 19 | 7.30 | 51.7 | 0.688 | 0.1227 | 13.1 |
| 20 | 7.65 | 51.1 | 0.773 | 0.1346 | 15.2 |
| 21 | 7.99 | 50.5 | 0.604 | 0.1425 | 9.2 |
| 22 | 8.23 | 50.1 | 0.592 | 0.1420 | 8.4 |
| 23 | 8.54 | 49.6 | 0.584 | 0.1555 | 7.4 |
| 24 | 8.85 | 49.1 | 0.667 | 0.1300 | 11.5 |
| 25 | 9.14 | 48.5 | 0.684 | 0.1280 | 11.0 |
| 26 | 9.43 | 48.0 | 0.622 | 0.1141 | 10.9 |
| 27 | 9.70 | 47.5 | 0.648 | 0.1226 | 10.1 |
| 28 | 9.99 | 46.9 | 0.560 | 0.1389 | 6.8 |
| 29 | 10.21 | 46.5 | 0.551 | 0.1562 | 5.8 |
| 30 | 10.46 | 46.0 | 0.526 | 0.1744 | 4.9 |
| 31 | 10.68 | 45.6 | 0.488 | 0.1847 | 3.8 |
| 32 | 10.90 | 45.2 | 0.567 | 0.1835 | 5.2 |
| 33 | 11.21 | 44.5 | 0.652 | 0.1770 | 6.9 |
| 34 | 11.60 | 43.7 | 0.597 | 0.1459 | 6.4 |
| 35 | 12.00 | 42.9 | 0.577 | 0.1815 | 5.2 |
| 36 | 12.95 | 40.9 | 0.708 | 0.4203 | 3.2 |
| 37 | 13.26 | 40.3 | 0.478 | 0.3533 | 1.7 |
| 38 | 14.16 | 38.3 | 0.704 | 0.2998 | 5.5 |
| 39 | 14.61 | 37.4 | 0.578 | 0.3039 | 3.0 |
| 40 | 14.93 | 36.7 | 0.725 | 0.3080 | 4.3 |
| 41 | 15.43 | 35.6 | 0.650 | 0.3129 | 3.2 |
| 42 | 15.90 | 34.6 | 0.535 | 0.2924 | 2.4 |
| 43 | 16.25 | 33.9 | 0.518 | 0.2497 | 2.3 |
| 44 | 16.58 | 33.2 | 0.745 | 0.2403 | 4.9 |
| 45 | 16.98 | 32.3 | 0.737 | 0.2288 | 5.4 |
| 46 | 17.35 | 31.6 | 0.679 | 0.2422 | 4.4 |
| 47 | 17.79 | 30.6 | 0.781 | 0.2519 | 4.9 |
| 48 | 18.29 | 29.6 | 0.702 | 0.2421 | 3.9 |
| 49 | 18.68 | 28.8 | 0.596 | 0.2181 | 3.0 |
| 50 | 19.01 | 28.2 | 0.569 | 0.2132 | 2.9 |
| 51 | 19.36 | 27.5 | 0.747 | 0.2320 | 4.3 |
| 52 | 19.94 | 26.3 | 0.668 | 0.2525 | 3.6 |
| 53 | 20.45 | 25.4 | 0.639 | 0.2355 | 3.1 |
| 54 | 20.73 | 24.8 | 0.436 | 0.2349 | 1.5 |
| 55 | 21.11 | 24.1 | 0.557 | 0.2811 | 1.9 |
| 56 | 21.38 | 23.6 | 0.339 | 0.3075 | 0.8 |
| 57 | 22.35 | 21.9 | 0.337 | 0.2650 | 0.6 |
| 58 | 23.16 | 20.5 | 0.495 | 0.2980 | 1.2 |
| 59 | 24.14 | 18.9 | 0.219 | 0.3379 | 0.2 |
| 60 | 27.32 | 14.3 | 0.648 | 0.1821 | 2.5 |

The heat capacity comes to 2.54 MJ/(m³ K), and the last column to 3.18 W/(m K). The mean mode moves at 0.73 km/s and has a width of 0.15 THz, against a mean spacing between branches of 27.60/60 = 0.46 THz. Weighted by the particle conductivity, the median speed is 2.87 km/s, the median lifetime 8.7 ps and the median mean free path 28 nm.

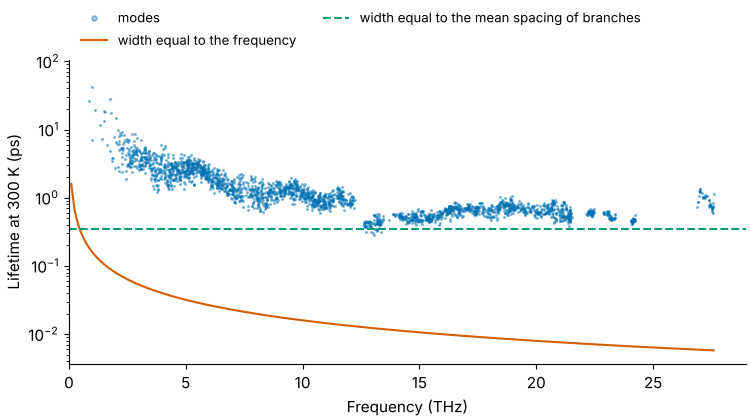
The lifetimes at 300 K of 2,500 modes of S10, picked at random from the mesh's distinct wave vectors. Modes below the dashed line overlap their neighbours, as do some above it where branches crowd. Below the solid line a mode would hardly oscillate, and none of those drawn lies there.

#### The conductivity

Conductivities are in W/(m K). x, y and z are the Cartesian axes in which the conventional cell's unit vectors are a = (−0.999, 0.036, 0.010), b = (0.030, 1.000, 0.007), c = (−0.035, 0.252, −0.967).

| T (K) | xx | yy | zz | yz | xz | xy | Mean as particles | Mean between branches | Mean in total | Width ÷ frequency, capped at 100%, mean by heat capacity |
| --- | --- | --- | --- | --- | --- | --- | --- | --- | --- | --- |
| 50 | 39.047 | 46.610 | 46.794 | 0.773 | 1.736 | 0.423 | 44.146 | 0.004 | 44.150 | 0.1% |
| 100 | 11.723 | 14.505 | 13.734 | 0.252 | 0.608 | 0.051 | 13.277 | 0.044 | 13.320 | 0.4% |
| 150 | 6.667 | 8.319 | 7.675 | 0.159 | 0.342 | 0.005 | 7.437 | 0.117 | 7.554 | 0.7% |
| 200 | 4.727 | 5.897 | 5.367 | 0.118 | 0.228 | −0.001 | 5.132 | 0.199 | 5.330 | 1.0% |
| 300 | 3.154 | 3.903 | 3.515 | 0.078 | 0.126 | 0.001 | 3.182 | 0.342 | 3.524 | 1.5% |
| 400 | 2.492 | 3.054 | 2.754 | 0.059 | 0.081 | 0.005 | 2.320 | 0.446 | 2.767 | 2.1% |
| 500 | 2.130 | 2.585 | 2.347 | 0.047 | 0.055 | 0.007 | 1.832 | 0.522 | 2.354 | 2.6% |
| 600 | 1.900 | 2.286 | 2.096 | 0.040 | 0.038 | 0.008 | 1.516 | 0.578 | 2.094 | 3.1% |
| 750 | 1.679 | 1.997 | 1.859 | 0.032 | 0.022 | 0.010 | 1.206 | 0.639 | 1.845 | 3.9% |
| 900 | 1.536 | 1.807 | 1.710 | 0.028 | 0.011 | 0.010 | 1.002 | 0.683 | 1.684 | 4.6% |

At 300 K the principal values are 3.11, 3.54 and 3.92, and the terms between branches give 10% of the mean. From 300 to 600 K the mean goes as T to the power −0.75, where particles with a classical heat capacity would give −1. The value at 50 K hangs on few modes, and is the least sure.

With the heat capacity C, the mean conductivity gives the diffusivity κ/C, which sets how fast a change of temperature spreads, and the effusivity √(κC), which sets how much heat a surface takes up.

| T (K) | κ (W/(m K)) | C (MJ/(m³ K)) | Diffusivity (mm²/s) | Effusivity (W √s/(m² K)) |
| --- | --- | --- | --- | --- |
| 100 | 13.3 | 0.939 | 14.2 | 3540 |
| 300 | 3.52 | 2.54 | 1.39 | 2990 |
| 600 | 2.09 | 3.17 | 0.661 | 2570 |

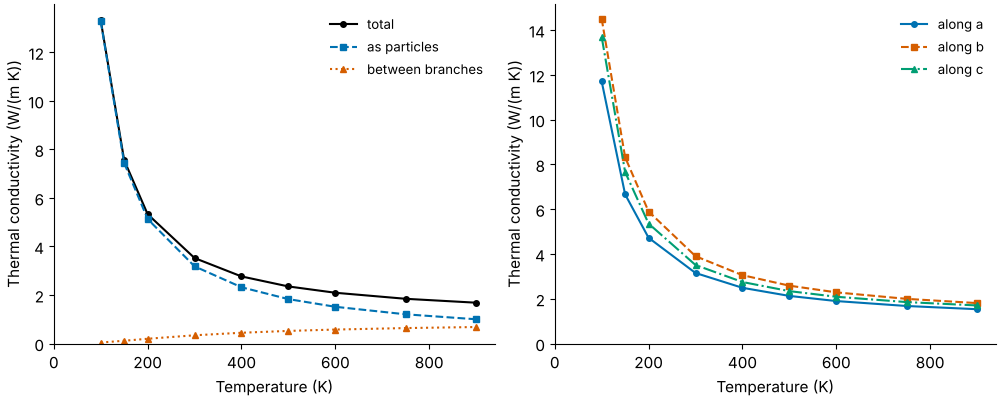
The lattice's thermal conductivity of S10, from the first run (on a mesh, with Lorentzian lines), as the mean over directions with its two parts (left), and in total along the conventional cell's axes (right).

#### Which phonons carry it

| Frequency (THz) | Particle conductivity at 300 K (mW/(m K)) |
| --- | --- |
| 0.00 to 1.38 | 770.5 |
| 1.38 to 2.76 | 1442.6 |
| 2.76 to 4.14 | 475.8 |
| 4.14 to 5.52 | 158.5 |
| 5.52 to 6.90 | 105.9 |
| 6.90 to 8.28 | 54.9 |
| 8.28 to 9.66 | 46.8 |
| 9.66 to 11.04 | 34.0 |
| 11.04 to 12.42 | 18.4 |
| 12.42 to 13.80 | 5.1 |
| 13.80 to 15.18 | 12.5 |
| 15.18 to 16.56 | 9.6 |
| 16.56 to 17.94 | 16.7 |
| 17.94 to 19.32 | 12.7 |
| 19.32 to 20.70 | 9.9 |
| 20.70 to 22.08 | 3.7 |
| 22.08 to 23.46 | 1.8 |
| 23.46 to 24.84 | 0.2 |
| 24.84 to 26.22 | 0.0 |
| 26.22 to 27.60 | 2.5 |

| Mean free path up to (nm) | Share of the particle conductivity |
| --- | --- |
| 0.48 | 1.2% |
| 0.96 | 4.7% |
| 1.9 | 10.5% |
| 3.9 | 17.7% |
| 7.7 | 25.1% |
| 15 | 38.3% |
| 31 | 53.4% |
| 62 | 67.7% |
| 124 | 84.9% |

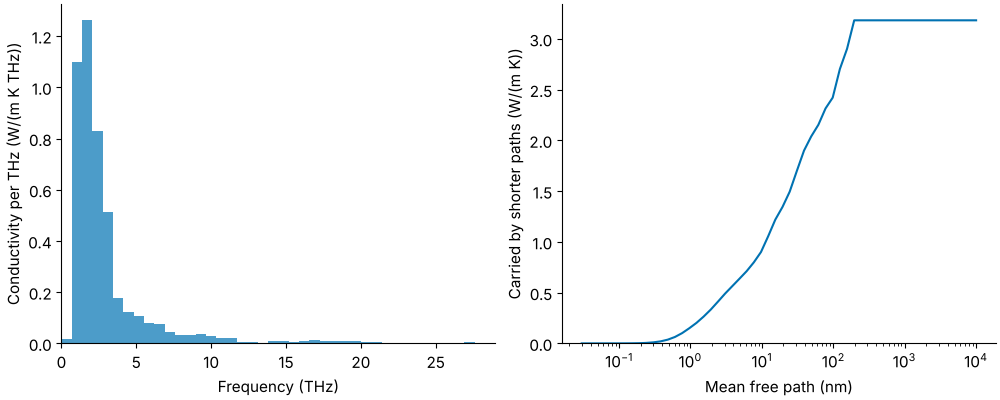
Which phonons of S10 carry the particle part of the conductivity at 300 K, by frequency (left) and accumulated over mean free path (right). Half of it comes from under 2.0 THz, and half from paths shorter than 28 nm.

Walls a distance L apart add a rate of about v/L to each mode. This is the mean conductivity with them, taking the terms between branches as unchanged, beside that of an isotopically pure crystal.

| T (K) | Large crystal | L = 10 nm | L = 30 nm | L = 100 nm | L = 1,000 nm | No isotopes |
| --- | --- | --- | --- | --- | --- | --- |
| 100 | 13.3 | 1.61 | 3.15 | 5.63 | 10.8 | 13.4 |
| 300 | 3.52 | 1.50 | 2.06 | 2.68 | 3.38 | 3.53 |
| 600 | 2.09 | 1.34 | 1.61 | 1.86 | 2.06 | 2.10 |

#### Convergence

At 300 K, as means over directions in W/(m K):

| Run | Wave vectors | Range of the constants (Å) | As particles | Between branches | Total |
| --- | --- | --- | --- | --- | --- |
| Main | 324 | 4.86 | 3.182 | 0.342 | 3.524 |
| Coarser mesh | 126 | 4.86 | 2.811 | 0.345 | 3.156 |
| Coarser mesh and shorter range | 126 | 3.98 | 2.704 | 0.348 | 3.052 |

The runs' differences give an error bar on the mean at 300 K. Where the finer mesh gives more, what a mesh misses is taken to go as its spacing.

| Source | Arithmetic | Change (W/(m K)) |
| --- | --- | --- |
| Mesh, carried on to an endless one | (3.524 − 3.156)/(∛(324/126) − 1) | 0.995 |
| Range of the constants | 3.052 − 3.156 | −0.104 |

The root of the sum of their squares is 1.000 W/(m K).

A finite mesh misses the longest sound waves, and relaxation times treat collisions that keep the crystal momentum as if they resisted the flow. Both tend to make the value too low, and leaving out four-phonon scattering and defects makes it too high.

### The polymorph's values

At 300 K the mean is 3.5 ± 1.0 W/(m K). That bar is the mean's alone, and covers the mesh and the range of the third-order constants, but those constants weren't tested against DFT for S10. It doesn't cover the harmonic supercell's size, four-phonon scattering, the shift of frequencies with temperature or defects, which may matter more.

At 300 K S10 conducts 3.15, 3.90 and 3.51 W/(m K) along its conventional axes a, b and c. Half of its particle part comes from mean free paths under 28 nm, and grains of 30 nm would bring the mean down to 2.06 W/(m K).

In S10 a coarser mesh changes the value at 300 K by −10%, so it isn't converged to better than that. The potential has no spins, so magnetic order, its heat capacity and its coupling to the lattice are left out. No separate long-range electric term is added to the phonons, so the splitting of longitudinal from transverse optical modes is missing at Γ and rough near it. The values are for a perfect crystal, and assume that the phase survives at each temperature.



## Inelastic neutron scattering of polymorph S10

The phonons here are calculated in the learned interatomic potential that was used for the structure search.

A neutron that creates a phonon loses that phonon's energy, so the scattering at each momentum transfer Q maps the spectrum. For one mode of angular frequency ω and eigenvector e, the strength is |Σ b·exp(−Q·U·Q/2)·(Q·e)/√m|²·(n + 1)·ħ/(2ω). Σ runs over the primitive cell's N atoms, b is the natural element's coherent scattering length in pymatgen's table, U the atom's mean square displacement, m its mass and n the mode's occupation. The dynamical matrix is taken at Q with the atoms' positions in its phases, so e already holds the phase factor through which the atoms interfere. S(Q, E) is the sum of the strengths in an energy bin, averaged over the directions of Q, and divided by N and by the bin's width. Modes under 0.1 THz are left out.

### Polymorph S10

The phonons are the learned potential's, from a supercell of 3480 atoms. In each of 40 shells of Q, 0.25 1/Å thick, 100 vectors were drawn at random. The table gives S(Q, E) in thousandths of fm² per meV and atom, averaged over ranges of Q in 1/Å. Empty rows are skipped. Below the optical modes the scattering comes from few of the vectors, and is the least sure. Warming fills the low modes, but its thermal factor also weakens every one-phonon line, so the warm spectrum can lie under the cold one at high energies.

| Energy (meV) | 20 K, Q 0 to 2 | 20 K, Q 2 to 4 | 20 K, Q 4 to 6 | 20 K, Q 6 to 8 | 20 K, Q 8 to 10 | 300 K, Q 2 to 10 |
| --- | --- | --- | --- | --- | --- | --- |
| 0.0 to 2.6 | 0.1 | 4.3 | 0.5 | 6.7 | 2.3 | 29.7 |
| 2.6 to 5.3 | 0.2 | 1.8 | 6.7 | 27.5 | 15.2 | 66.6 |
| 5.3 to 7.9 | 0.3 | 3.9 | 12.5 | 23.2 | 33.5 | 65.4 |
| 7.9 to 10.6 | 0.7 | 7.9 | 26.4 | 41.5 | 65.7 | 95.6 |
| 10.6 to 13.2 | 0.9 | 10.7 | 29.8 | 54.1 | 72.3 | 93.9 |
| 13.2 to 15.8 | 0.8 | 10.0 | 25.5 | 49.7 | 69.5 | 72.7 |
| 15.8 to 18.5 | 0.9 | 11.0 | 28.6 | 53.1 | 76.4 | 70.4 |
| 18.5 to 21.1 | 0.9 | 10.8 | 29.0 | 51.7 | 76.7 | 63.5 |
| 21.1 to 23.7 | 1.0 | 12.8 | 34.6 | 57.5 | 91.1 | 68.0 |
| 23.7 to 26.4 | 1.0 | 12.4 | 31.9 | 56.3 | 88.1 | 60.3 |
| 26.4 to 29.0 | 0.9 | 10.5 | 28.0 | 49.3 | 70.4 | 48.3 |
| 29.0 to 31.7 | 0.8 | 9.1 | 25.6 | 42.2 | 61.9 | 40.4 |
| 31.7 to 34.3 | 1.1 | 10.8 | 27.0 | 50.4 | 74.2 | 45.1 |
| 34.3 to 36.9 | 0.9 | 8.8 | 24.0 | 42.8 | 64.3 | 37.8 |
| 36.9 to 39.6 | 1.2 | 10.3 | 26.6 | 47.0 | 69.5 | 40.2 |
| 39.6 to 42.2 | 1.3 | 9.9 | 25.4 | 48.4 | 71.0 | 39.3 |
| 42.2 to 44.8 | 1.6 | 10.8 | 27.0 | 51.7 | 74.2 | 40.7 |
| 44.8 to 47.5 | 1.2 | 8.1 | 19.3 | 36.6 | 54.9 | 29.0 |
| 47.5 to 50.1 | 1.3 | 7.0 | 16.4 | 29.9 | 48.7 | 24.4 |
| 50.1 to 52.8 | 0.3 | 1.7 | 4.7 | 10.0 | 12.7 | 6.9 |
| 52.8 to 55.4 | 0.8 | 6.2 | 16.0 | 28.5 | 43.8 | 22.1 |
| 55.4 to 58.0 | 0.1 | 0.9 | 2.9 | 5.6 | 8.5 | 4.2 |
| 58.0 to 60.7 | 0.6 | 5.2 | 13.0 | 26.3 | 36.4 | 18.9 |
| 60.7 to 63.3 | 0.7 | 6.0 | 15.6 | 27.8 | 39.6 | 20.7 |
| 63.3 to 65.9 | 0.7 | 5.5 | 13.6 | 25.7 | 38.3 | 19.2 |
| 65.9 to 68.6 | 0.7 | 6.0 | 15.6 | 29.9 | 45.2 | 22.2 |
| 68.6 to 71.2 | 0.7 | 5.5 | 14.3 | 27.2 | 38.5 | 19.7 |
| 71.2 to 73.9 | 0.7 | 4.7 | 12.5 | 22.7 | 35.9 | 17.3 |
| 73.9 to 76.5 | 0.8 | 4.5 | 11.8 | 20.1 | 31.5 | 15.3 |
| 76.5 to 79.1 | 0.9 | 5.9 | 15.3 | 25.2 | 42.7 | 19.9 |
| 79.1 to 81.8 | 0.6 | 3.8 | 9.2 | 14.8 | 23.6 | 11.5 |
| 81.8 to 84.4 | 0.6 | 3.4 | 8.7 | 16.7 | 26.3 | 12.2 |
| 84.4 to 87.0 | 1.2 | 5.4 | 14.7 | 25.7 | 38.5 | 18.6 |
| 87.0 to 89.7 | 1.2 | 4.5 | 11.3 | 20.6 | 33.5 | 15.5 |
| 89.7 to 92.3 | 0.2 | 0.7 | 2.5 | 3.7 | 6.8 | 3.0 |
| 92.3 to 95.0 | 0.4 | 1.9 | 5.1 | 8.9 | 13.2 | 6.4 |
| 95.0 to 97.6 | 0.6 | 2.4 | 5.7 | 11.3 | 16.8 | 7.9 |
| 97.6 to 100.2 | 0.6 | 2.4 | 5.4 | 11.0 | 16.0 | 7.6 |
| 100.2 to 102.9 | 0.0 | 0.1 | 0.3 | 0.8 | 1.4 | 0.5 |
| 110.8 to 113.4 | 0.2 | 0.9 | 2.5 | 5.1 | 7.2 | 3.2 |
| 113.4 to 116.1 | 0.1 | 0.6 | 1.9 | 2.8 | 4.7 | 2.0 |

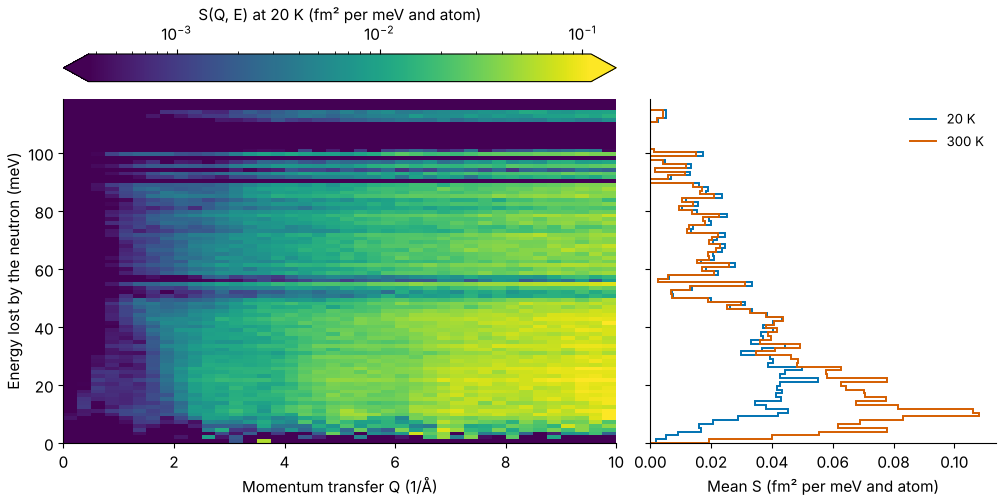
The coherent one-phonon scattering by a powder of S10 at 20 K (left, on a logarithmic scale), and its mean over Q from 2 to 10 1/Å at two temperatures (right). The speckle comes from sampling 100 vectors in each shell of Q.

These are the peaks of the mean spectrum at 20 K. A peak is a bin, 1.32 meV wide, that stands over three combined standard errors above the dip between it and any higher one. The search starts after the first bin that lies wholly above 0.1 THz, and at most the ten highest are listed.

| Energy (meV) | THz | S (fm² per meV and atom) | Standard error of S over ten batches of directions |
| --- | --- | --- | --- |
| 11.2 | 2.71 | 0.0454 | ±0.0009 |
| 21.8 | 5.26 | 0.0553 | ±0.0012 |
| 25.7 | 6.22 | 0.0499 | ±0.0011 |
| 33.6 | 8.13 | 0.0444 | ±0.0007 |
| 42.9 | 10.36 | 0.0435 | ±0.0008 |
| 48.1 | 11.64 | 0.0310 | ±0.0007 |
| 54.7 | 13.23 | 0.0334 | ±0.0005 |
| 61.3 | 14.83 | 0.0277 | ±0.0006 |
| 67.9 | 16.42 | 0.0247 | ±0.0005 |
| 78.5 | 18.97 | 0.0253 | ±0.0004 |

### Limits

The bars cover the sampling alone. Incoherent scattering, absorption, scattering by several phonons and the modes' widths are left out, as is which Q and E an instrument can reach. No separate long-range electric term is added to the phonons, so the splitting of longitudinal from transverse optical modes is missing at Γ and rough near it. The potential has no spins, and magnetic scattering is left out.

## Powder patterns and thermal motion of polymorph S10

DFT here is VASP in r²SCAN+rVV10.

The phonons here are calculated in the learned interatomic potential that was used for the structure search.

A powder pattern is how a laboratory would recognise the phase. The lines' places follow from the cell by Bragg's law, λ = 2d sin θ, and their strengths from the structure factor F = Σ f·exp(−2π² g·U·g)·exp(2πi g·r), summed over the atoms. Here g is the reciprocal vector of length 1/d, r an atom's place, U its tensor of mean square displacements, and f its scattering strength. For X-rays f starts at the atomic number and falls with sin θ/λ, and for neutrons it's a fixed length, which doesn't grow with the atomic number. Both come from standard tables for neutral, natural atoms. The wavelength is set to λ = 1.5406 Å (copper Kα₁) throughout.

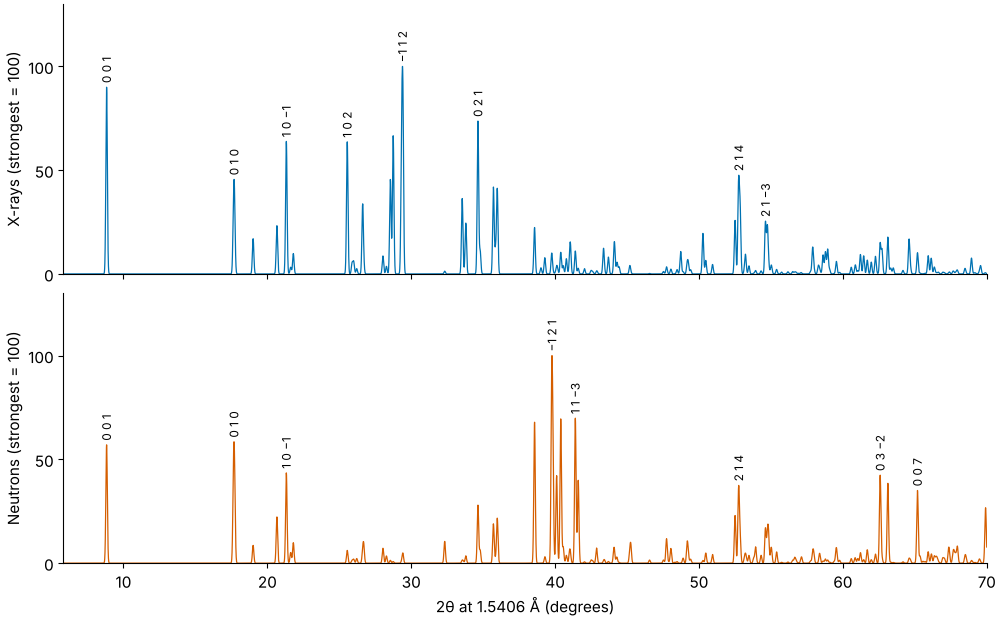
The calculated powder pattern of S10, for X-rays (top) and neutrons (bottom). Lines are given a full width of 0.12°, and some strong peaks are labelled, in the conventional cell of S10, by the reflection that adds the most at their top.

### Polymorph S10

DFT's static cell, in P1, has a = 4.646, b = 5.164 and c = 10.297 Å, with α = 76.0°, β = 87.8° and γ = 89.9°. The thermal strain comes from the learned potential's phonons in twelve strained cells. To first order it is the elastic compliance times Σ E·γ/V, where E is a mode's energy with its zero-point part, γ its Grüneisen tensor and V the volume. At 300 K that gives 0.49%, 0.22% and 0.28% along a, b and c. The cell then has a = 4.669, b = 5.176 and c = 10.326 Å, with α = 76.0°, β = 87.8° and γ = 90.2°, which is 1.0% larger in volume. The fractional coordinates are left as DFT's.

#### Thermal motion

An atom of mass m has U = Σ E·e·e*/(m·ω²), averaged over the mesh's wave vectors and summed over the branches, where E is a mode's energy with its zero-point part and e the atom's part of its eigenvector. These come from the learned potential's harmonic phonons, on a mesh of 12×12×6. A finite mesh misses a little of the longest waves' motion. At 300 K the distinct sites have the following, in Å², with B = 8π²U for the mean.

| Element and Wyckoff letter | x | y | z | Least U | Middle | Greatest | Mean U | B |
| --- | --- | --- | --- | --- | --- | --- | --- | --- |
| O a | 0.2908 | 0.0477 | 0.2838 | 0.0043 | 0.0051 | 0.0114 | 0.0069 | 0.55 |
| O a | 0.7299 | 0.3528 | 0.2796 | 0.0044 | 0.0058 | 0.0106 | 0.0069 | 0.55 |
| O a | 0.7382 | 0.2208 | 0.5767 | 0.0038 | 0.0043 | 0.0076 | 0.0052 | 0.41 |
| O a | 0.7745 | 0.0922 | 0.8583 | 0.0041 | 0.0067 | 0.0097 | 0.0068 | 0.54 |
| O a | 0.2827 | 0.4274 | 0.4587 | 0.0041 | 0.0045 | 0.0078 | 0.0055 | 0.43 |
| O a | 0.2356 | 0.1969 | 0.0176 | 0.0041 | 0.0059 | 0.0103 | 0.0067 | 0.53 |
| O a | 0.2394 | 0.3124 | 0.7359 | 0.0038 | 0.0049 | 0.0087 | 0.0058 | 0.45 |
| O a | 0.7531 | 0.6325 | 0.7290 | 0.0035 | 0.0049 | 0.0090 | 0.0058 | 0.46 |
| O a | 0.7125 | 0.5124 | 0.0097 | 0.0039 | 0.0084 | 0.0101 | 0.0075 | 0.59 |
| O a | 0.7385 | 0.7809 | 0.4507 | 0.0043 | 0.0045 | 0.0084 | 0.0057 | 0.45 |
| O a | 0.1931 | 0.7465 | 0.8465 | 0.0042 | 0.0048 | 0.0083 | 0.0057 | 0.45 |
| O a | 0.2712 | 0.8738 | 0.5744 | 0.0042 | 0.0043 | 0.0075 | 0.0053 | 0.42 |
| O a | 0.2472 | 0.6268 | 0.1470 | 0.0050 | 0.0069 | 0.0122 | 0.0080 | 0.63 |
| V a | 0.4352 | 0.3495 | 0.1461 | 0.0030 | 0.0044 | 0.0051 | 0.0042 | 0.33 |
| Mn a | 0.9902 | 0.9867 | 0.7092 | 0.0033 | 0.0038 | 0.0051 | 0.0041 | 0.32 |
| Mn a | 0.4507 | 0.8826 | 0.9672 | 0.0044 | 0.0070 | 0.0076 | 0.0064 | 0.50 |
| Mn a | 0.0281 | 0.6747 | 0.3155 | 0.0046 | 0.0062 | 0.0105 | 0.0071 | 0.56 |
| Sb a | 0.5169 | 0.1178 | 0.4298 | 0.0028 | 0.0033 | 0.0047 | 0.0036 | 0.28 |
| Sb a | 0.9805 | 0.4071 | 0.8822 | 0.0031 | 0.0032 | 0.0037 | 0.0033 | 0.26 |
| Sb a | 0.5003 | 0.5350 | 0.6032 | 0.0028 | 0.0031 | 0.0034 | 0.0031 | 0.25 |

| T (K) | Mean U of O | Mean U of V | Mean U of Mn | Mean U of Sb |
| --- | --- | --- | --- | --- |
| 0 | 0.0029 | 0.0014 | 0.0018 | 0.0008 |
| 100 | 0.0035 | 0.0019 | 0.0025 | 0.0014 |
| 200 | 0.0048 | 0.0030 | 0.0041 | 0.0023 |
| 300 | 0.0063 | 0.0042 | 0.0058 | 0.0033 |
| 400 | 0.0080 | 0.0054 | 0.0076 | 0.0044 |
| 600 | 0.0115 | 0.0080 | 0.0113 | 0.0065 |
| 900 | 0.0169 | 0.0119 | 0.0169 | 0.0097 |

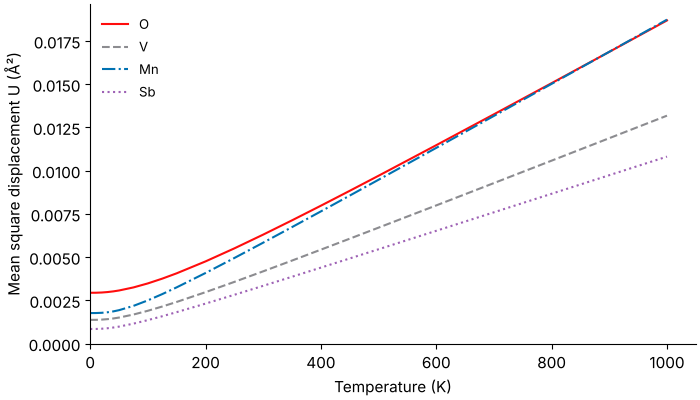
The harmonic mean square displacement along one direction in S10, averaged over directions and over each element's atoms. What remains at 0 K is zero-point motion.

#### The strongest X-ray line, worked through

For 0 0 1, d = 10.0105 Å, so 2θ = 8.83° and sin θ/λ = 0.0499 per Å. Each element's sum is over its atoms in the calculated cell of 20, and holds their phases and thermal factors.

| Element | f (electrons) | Sum, real part | Imaginary part |
| --- | --- | --- | --- |
| O | 7.80 | −0.520 | −1.009 |
| V | 22.21 | 0.607 | 0.794 |
| Mn | 24.28 | 0.325 | −0.256 |
| Sb | 49.92 | −0.963 | −0.851 |

Adding f times each sum gives |F| = 49.6 electrons. The line's strength is |F|² times the number of equivalent reflections, 2, times the Lorentz and polarisation factor (1 + cos²2θ)/(sin²θ·cos θ) = 334.8. Neutrons have the same form without the factor 1 + cos²2θ.

#### Lines

From 2θ = 3.1° to 70°, 184 distinct reflections reach 1% of the strongest for X-rays or for neutrons. These are the 150 strongest. Reflections that overlap are listed apart.

| h k l | d (Å) | 2θ (°) | Equivalents | X-ray F (electrons) | X-ray strength (strongest = 100) | Neutron F (fm) | Neutron strength (strongest = 100) |
| --- | --- | --- | --- | --- | --- | --- | --- |
| 0 0 1 | 10.0105 | 8.83 | 2 | 49.6 | 100.0 | 14.0 | 69.8 |
| 0 1 0 | 5.0215 | 17.65 | 2 | 52.3 | 27.3 | 22.8 | 46.9 |
| 0 0 2 | 5.0053 | 17.71 | 2 | 45.7 | 20.7 | 10.3 | 9.5 |
| 0 1 1 | 5.0005 | 17.72 | 2 | 37.6 | 14.0 | 19.8 | 35.1 |
| 1 0 0 | 4.6649 | 19.01 | 2 | 46.9 | 18.8 | 11.6 | 10.5 |
| 1 0 1 | 4.2952 | 20.66 | 2 | 60.0 | 25.9 | 20.2 | 27.3 |
| 1 0 −1 | 4.1645 | 21.32 | 2 | 102.6 | 71.0 | 29.1 | 53.2 |
| 0 1 −1 | 4.1072 | 21.62 | 2 | 23.4 | 3.6 | 10.1 | 6.2 |
| 0 1 2 | 4.0728 | 21.80 | 2 | 41.2 | 10.9 | 14.2 | 12.0 |
| 1 0 2 | 3.4833 | 25.55 | 2 | 123.8 | 70.8 | 13.0 | 7.5 |
| 1 −1 0 | 3.4389 | 25.89 | 2 | 35.6 | 5.7 | 6.1 | 1.6 |
| 1 1 1 | 3.4245 | 26.00 | 2 | 38.0 | 6.4 | 7.2 | 2.2 |
| 1 0 −2 | 3.3459 | 26.62 | 2 | 92.2 | 36.0 | 11.8 | 5.7 |
| 0 0 3 | 3.3368 | 26.69 | 2 | 31.4 | 4.1 | 15.8 | 10.2 |
| 0 1 −2 | 3.1804 | 28.03 | 2 | 50.4 | 9.6 | 15.4 | 8.8 |
| 0 1 3 | 3.1539 | 28.27 | 2 | 33.0 | 4.1 | 10.8 | 4.2 |
| 1 −1 1 | 3.1242 | 28.55 | 2 | 117.7 | 50.6 | 6.8 | 1.7 |
| 1 1 2 | 3.1033 | 28.74 | 2 | 143.3 | 73.9 | 5.1 | 0.9 |
| 1 1 −1 | 3.0427 | 29.33 | 2 | 139.5 | 67.1 | 5.2 | 0.9 |
| −1 1 2 | 3.0339 | 29.42 | 2 | 161.0 | 88.8 | 13.1 | 5.8 |
| 1 0 3 | 2.7673 | 32.32 | 2 | 23.0 | 1.5 | 21.3 | 12.8 |
| 1 −1 2 | 2.6697 | 33.54 | 2 | 124.6 | 40.1 | 7.7 | 1.5 |
| 1 1 3 | 2.6504 | 33.79 | 2 | 103.5 | 27.2 | 12.9 | 4.3 |
| 0 2 1 | 2.5879 | 34.63 | 2 | 154.0 | 57.1 | 29.0 | 21.0 |
| 1 1 −2 | 2.5878 | 34.63 | 2 | 101.0 | 24.6 | 22.9 | 13.1 |
| −1 1 3 | 2.5767 | 34.79 | 2 | 71.8 | 12.3 | 17.5 | 7.6 |
| 0 1 −3 | 2.5126 | 35.71 | 2 | 135.5 | 41.4 | 29.7 | 20.9 |
| 0 2 0 | 2.5108 | 35.73 | 2 | 49.9 | 5.6 | 10.5 | 2.6 |
| 0 0 4 | 2.5026 | 35.85 | 2 | 70.1 | 11.0 | 9.6 | 2.1 |
| 0 1 4 | 2.4942 | 35.98 | 2 | 142.4 | 44.9 | 33.7 | 26.3 |
| 2 0 0 | 2.3324 | 38.57 | 2 | 114.4 | 24.9 | 63.7 | 83.1 |
| 0 2 −1 | 2.3070 | 39.01 | 2 | 42.2 | 3.3 | 1.7 | 0.1 |
| 2 0 1 | 2.2921 | 39.27 | 2 | 61.0 | 6.8 | 9.3 | 1.7 |
| 0 2 3 | 2.2907 | 39.30 | 2 | 33.9 | 2.1 | 10.5 | 2.2 |
| −1 2 1 | 2.2652 | 39.76 | 2 | 78.1 | 10.8 | 71.8 | 100.0 |
| 1 2 1 | 2.2608 | 39.84 | 2 | 25.7 | 1.2 | 55.8 | 60.1 |
| 1 −1 3 | 2.2466 | 40.10 | 2 | 44.2 | 3.4 | 51.6 | 50.9 |
| 1 0 4 | 2.2433 | 40.17 | 2 | 33.7 | 2.0 | 7.0 | 0.9 |
| 1 1 4 | 2.2314 | 40.39 | 2 | 82.1 | 11.6 | 67.2 | 85.0 |
| 1 −2 0 | 2.2223 | 40.56 | 2 | 50.9 | 4.4 | 22.4 | 9.4 |
| 1 2 2 | 2.2109 | 40.78 | 2 | 69.8 | 8.2 | 15.7 | 4.6 |
| 1 2 0 | 2.1996 | 41.00 | 2 | 54.3 | 4.9 | 17.4 | 5.6 |
| −1 2 2 | 2.1965 | 41.06 | 2 | 93.4 | 14.4 | 15.6 | 4.4 |
| 1 1 −3 | 2.1791 | 41.40 | 2 | 86.9 | 12.3 | 68.8 | 85.5 |
| −1 1 4 | 2.1690 | 41.60 | 2 | 27.6 | 1.2 | 52.2 | 48.7 |
| 2 0 2 | 2.1476 | 42.04 | 2 | 42.5 | 2.8 | 6.7 | 0.8 |
| −2 1 1 | 2.1075 | 42.88 | 2 | 27.1 | 1.1 | 22.7 | 8.7 |
| 1 −2 1 | 2.0851 | 43.36 | 2 | 95.1 | 13.2 | 7.1 | 0.8 |
| 1 2 3 | 2.0697 | 43.70 | 2 | 79.2 | 9.0 | 7.7 | 1.0 |
| 0 2 −2 | 2.0536 | 44.06 | 2 | 25.1 | 0.9 | 12.2 | 2.4 |
| 2 −1 1 | 2.0518 | 44.10 | 2 | 27.8 | 1.1 | 19.7 | 6.2 |
| 1 2 −1 | 2.0512 | 44.12 | 2 | 95.6 | 12.9 | 8.6 | 1.2 |
| 0 1 −4 | 2.0502 | 44.14 | 2 | 47.3 | 3.2 | 3.8 | 0.2 |
| 2 1 2 | 2.0442 | 44.27 | 2 | 16.0 | 0.4 | 11.9 | 2.3 |
| −1 2 3 | 2.0429 | 44.30 | 2 | 64.8 | 5.9 | 9.6 | 1.5 |
| 0 2 4 | 2.0364 | 44.45 | 2 | 42.0 | 2.4 | 3.3 | 0.2 |
| 2 1 −1 | 2.0054 | 45.18 | 2 | 37.9 | 1.9 | 16.5 | 4.2 |
| −2 1 2 | 2.0044 | 45.20 | 2 | 43.2 | 2.5 | 7.8 | 0.9 |
| 0 0 5 | 2.0021 | 45.26 | 2 | 20.1 | 0.5 | 25.6 | 10.1 |
| 1 −1 4 | 1.9038 | 47.73 | 2 | 38.2 | 1.7 | 22.1 | 6.9 |
| 2 1 3 | 1.9032 | 47.75 | 2 | 42.8 | 2.2 | 23.5 | 7.7 |
| 1 1 5 | 1.8923 | 48.04 | 2 | 47.2 | 2.6 | 25.0 | 8.7 |
| 2 0 −3 | 1.8765 | 48.47 | 2 | 45.2 | 2.3 | 8.1 | 0.9 |
| 1 0 5 | 1.8673 | 48.73 | 2 | 103.4 | 12.0 | 2.2 | 0.1 |
| 1 2 −2 | 1.8613 | 48.89 | 2 | 32.7 | 1.2 | 14.8 | 2.9 |
| 2 1 −2 | 1.8516 | 49.17 | 2 | 50.3 | 2.8 | 19.0 | 4.8 |
| 1 1 −4 | 1.8512 | 49.18 | 2 | 37.5 | 1.5 | 18.4 | 4.5 |
| −1 2 4 | 1.8509 | 49.19 | 2 | 24.8 | 0.7 | 12.2 | 2.0 |
| −2 1 3 | 1.8487 | 49.25 | 2 | 69.0 | 5.2 | 18.9 | 4.8 |
| −1 1 5 | 1.8429 | 49.42 | 2 | 45.5 | 2.3 | 13.2 | 2.3 |
| 1 0 −5 | 1.8135 | 50.27 | 2 | 144.0 | 21.7 | 11.0 | 1.6 |
| 0 2 −3 | 1.8068 | 50.47 | 2 | 83.6 | 7.3 | 21.6 | 6.0 |
| 0 2 5 | 1.7913 | 50.94 | 2 | 70.7 | 5.1 | 20.1 | 5.1 |
| 2 0 4 | 1.7417 | 52.50 | 2 | 94.6 | 8.5 | 28.2 | 9.5 |
| 2 −1 3 | 1.7414 | 52.51 | 2 | 146.1 | 20.2 | 39.4 | 18.6 |
| −2 2 1 | 1.7345 | 52.73 | 2 | 163.7 | 25.2 | 41.3 | 20.4 |
| 2 1 4 | 1.7333 | 52.77 | 2 | 170.9 | 27.4 | 47.8 | 27.3 |
| 2 2 1 | 1.7306 | 52.86 | 2 | 183.5 | 31.5 | 32.7 | 12.7 |
| 0 1 −5 | 1.7217 | 53.15 | 2 | 40.6 | 1.5 | 14.1 | 2.3 |
| 2 −2 0 | 1.7195 | 53.23 | 2 | 100.2 | 9.2 | 16.7 | 3.3 |
| 2 2 2 | 1.7123 | 53.47 | 2 | 57.1 | 3.0 | 18.6 | 4.0 |
| 1 −2 3 | 1.7026 | 53.80 | 2 | 19.7 | 0.3 | 15.9 | 2.9 |
| −2 2 2 | 1.6989 | 53.93 | 2 | 37.9 | 1.3 | 21.0 | 5.1 |
| 2 2 0 | 1.6984 | 53.94 | 2 | 25.2 | 0.6 | 19.9 | 4.5 |
| 1 2 5 | 1.6877 | 54.31 | 2 | 42.9 | 1.6 | 20.1 | 4.6 |
| 2 1 −3 | 1.6791 | 54.61 | 2 | 177.6 | 27.3 | 42.5 | 20.3 |
| −2 1 4 | 1.6754 | 54.75 | 2 | 165.6 | 23.7 | 35.4 | 14.1 |
| 0 3 0 | 1.6738 | 54.80 | 2 | 35.7 | 1.1 | 18.7 | 3.9 |
| 2 0 −4 | 1.6730 | 54.83 | 2 | 76.1 | 5.0 | 34.3 | 13.2 |
| 0 0 6 | 1.6684 | 54.99 | 2 | 49.2 | 2.1 | 17.7 | 3.5 |
| 1 2 −3 | 1.6677 | 55.02 | 2 | 38.6 | 1.3 | 17.9 | 3.6 |
| 0 3 3 | 1.6668 | 55.05 | 2 | 49.2 | 2.1 | 17.3 | 3.3 |
| 2 −2 1 | 1.6574 | 55.39 | 2 | 52.6 | 2.3 | 19.7 | 4.3 |
| −1 2 5 | 1.6572 | 55.40 | 2 | 10.8 | 0.1 | 14.6 | 2.4 |
| 2 2 −1 | 1.6235 | 56.65 | 2 | 35.0 | 1.0 | 17.2 | 3.2 |
| 1 3 1 | 1.6109 | 57.13 | 2 | 15.7 | 0.2 | 15.6 | 2.6 |
| 1 0 6 | 1.5914 | 57.90 | 2 | 133.4 | 13.5 | 22.1 | 5.0 |
| 0 2 −4 | 1.5902 | 57.95 | 2 | 21.0 | 0.3 | 16.5 | 2.8 |
| 0 3 −1 | 1.5894 | 57.98 | 2 | 51.8 | 2.0 | 15.3 | 2.4 |
| 1 −3 0 | 1.5817 | 58.29 | 2 | 74.3 | 4.1 | 3.2 | 0.1 |
| 0 3 4 | 1.5795 | 58.38 | 2 | 57.1 | 2.4 | 23.8 | 5.8 |
| 1 3 3 | 1.5736 | 58.62 | 2 | 117.1 | 10.1 | 10.9 | 1.2 |
| 2 −1 4 | 1.5698 | 58.77 | 2 | 83.2 | 5.1 | 13.0 | 1.7 |
| 1 3 0 | 1.5694 | 58.79 | 2 | 96.8 | 6.9 | 8.9 | 0.8 |
| −1 3 3 | 1.5657 | 58.94 | 2 | 134.3 | 13.2 | 13.5 | 1.8 |
| 2 1 5 | 1.5626 | 59.07 | 2 | 55.9 | 2.3 | 1.0 | 0.0 |
| 2 2 4 | 1.5517 | 59.53 | 2 | 30.0 | 0.6 | 26.1 | 6.7 |
| 1 0 −6 | 1.5513 | 59.55 | 2 | 89.9 | 5.8 | 7.6 | 0.6 |
| 2 0 5 | 1.5504 | 59.58 | 2 | 25.0 | 0.4 | 17.1 | 2.9 |
| 3 0 −1 | 1.5272 | 60.58 | 2 | 72.3 | 3.6 | 16.7 | 2.7 |
| 2 2 −2 | 1.5213 | 60.84 | 2 | 20.0 | 0.3 | 16.0 | 2.5 |
| 1 −2 4 | 1.5208 | 60.86 | 2 | 82.5 | 4.6 | 9.5 | 0.9 |
| −2 2 4 | 1.5170 | 61.03 | 2 | 51.0 | 1.8 | 16.9 | 2.7 |
| 1 −3 1 | 1.5129 | 61.22 | 2 | 124.5 | 10.4 | 24.6 | 5.7 |
| 1 2 6 | 1.5078 | 61.44 | 2 | 120.7 | 9.7 | 7.8 | 0.6 |
| 1 3 4 | 1.5024 | 61.69 | 2 | 74.4 | 3.6 | 26.2 | 6.4 |
| 3 0 2 | 1.5022 | 61.70 | 2 | 75.8 | 3.8 | 12.8 | 1.5 |
| 1 3 −1 | 1.4963 | 61.97 | 2 | 98.5 | 6.3 | 14.8 | 2.0 |
| 1 2 −4 | 1.4900 | 62.26 | 2 | 103.7 | 7.0 | 5.2 | 0.2 |
| −1 3 4 | 1.4898 | 62.27 | 2 | 48.8 | 1.5 | 18.7 | 3.2 |
| 0 3 −2 | 1.4830 | 62.59 | 2 | 159.3 | 16.2 | 74.6 | 50.9 |
| −3 1 1 | 1.4815 | 62.66 | 2 | 13.5 | 0.1 | 15.4 | 2.2 |
| −1 2 6 | 1.4803 | 62.71 | 2 | 137.7 | 12.1 | 12.4 | 1.4 |
| 0 3 5 | 1.4717 | 63.12 | 2 | 173.6 | 18.9 | 71.7 | 46.4 |
| 3 −1 1 | 1.4672 | 63.34 | 2 | 58.1 | 2.1 | 5.7 | 0.3 |
| 3 1 2 | 1.4639 | 63.50 | 2 | 72.2 | 3.2 | 6.9 | 0.4 |
| −3 1 2 | 1.4418 | 64.59 | 2 | 125.7 | 9.4 | 11.4 | 1.1 |
| 3 1 −1 | 1.4416 | 64.60 | 2 | 121.8 | 8.8 | 13.1 | 1.5 |
| 2 2 5 | 1.4398 | 64.69 | 2 | 72.7 | 3.1 | 14.1 | 1.7 |
| 0 0 7 | 1.4301 | 65.18 | 2 | 139.4 | 11.4 | 70.3 | 42.7 |
| 1 −1 6 | 1.4267 | 65.36 | 2 | 29.7 | 0.5 | 22.1 | 4.2 |
| 3 −1 2 | 1.4157 | 65.93 | 2 | 131.0 | 9.8 | 28.2 | 6.7 |
| 3 1 3 | 1.4118 | 66.13 | 2 | 114.3 | 7.4 | 19.0 | 3.0 |
| 1 3 5 | 1.4111 | 66.17 | 2 | 27.7 | 0.4 | 16.4 | 2.3 |
| 2 2 −3 | 1.4076 | 66.36 | 2 | 65.2 | 2.4 | 19.8 | 3.3 |
| 2 1 6 | 1.4055 | 66.47 | 2 | 29.2 | 0.5 | 18.6 | 2.9 |
| 1 3 −2 | 1.4040 | 66.55 | 2 | 26.2 | 0.4 | 17.0 | 2.4 |
| 0 2 7 | 1.3968 | 66.94 | 2 | 38.3 | 0.8 | 18.2 | 2.8 |
| 1 1 −6 | 1.3946 | 67.05 | 2 | 33.9 | 0.6 | 17.9 | 2.6 |
| −1 1 7 | 1.3893 | 67.35 | 2 | 24.1 | 0.3 | 30.5 | 7.7 |
| 2 3 2 | 1.3838 | 67.65 | 2 | 24.3 | 0.3 | 20.3 | 3.4 |
| −2 3 2 | 1.3823 | 67.73 | 2 | 19.4 | 0.2 | 22.6 | 4.2 |
| 2 3 1 | 1.3806 | 67.83 | 2 | 36.3 | 0.7 | 23.6 | 4.6 |
| 3 1 −2 | 1.3789 | 67.92 | 2 | 50.6 | 1.4 | 20.8 | 3.5 |
| −3 1 3 | 1.3782 | 67.96 | 2 | 41.3 | 0.9 | 29.3 | 7.0 |
| 0 3 −3 | 1.3691 | 68.48 | 2 | 71.3 | 2.7 | 19.9 | 3.2 |
| 2 −3 0 | 1.3679 | 68.54 | 2 | 34.7 | 0.6 | 19.4 | 3.0 |
| 1 −2 5 | 1.3611 | 68.93 | 2 | 124.4 | 8.0 | 11.0 | 1.0 |
| 1 2 7 | 1.3502 | 69.57 | 2 | 88.6 | 4.0 | 0.3 | 0.0 |
| 3 −1 3 | 1.3444 | 69.92 | 2 | 29.4 | 0.4 | 64.1 | 32.2 |

### Limits

Texture, absorption, anomalous scattering and diffuse scattering are left out. The neutron pattern is the nuclei's alone, with no magnetic lines. No separate long-range electric term is added to the phonons, so the splitting of longitudinal from transverse optical modes is missing at Γ and rough near it. Fluorescence from Mn would raise the background at this wavelength (copper Kα₁).

## Local structure and the atoms' vibrations of polymorph S10

The phonons here are calculated in the learned interatomic potential that was used for the structure search.

Total scattering and X-ray absorption fine structure see distances between atoms, blurred by vibration. Neighbours tend to move together, so the blur is less than their separate motions would give. For two atoms joined by the unit vector d, the mean square relative displacement is σ² = d·U₁·d + d·U₂·d − 2⟨(d·u₁)(d·u₂)⟩, where U is an atom's own mean square displacement and the last term is summed over all the phonons with their phases.

### Polymorph S10

The phonons are the learned potential's, from a supercell of 3480 atoms and a mesh of 12×12×6 wave vectors. Distances are those of its static structure, with no thermal expansion.

#### Near contacts

Each row is a set of contacts that symmetry makes equal, in the first shell of its two elements. Two elements are listed if their shortest distance is within 1.25 times the larger of their nearest-neighbour distances. A shell ends at the widest gap in their distances that begins within 1.35 times the shortest. σ² is in Å². The last column is the share of the two atoms' separate motion at 300 K that their moving together removes.

| Pair | Length (Å) | In the primitive cell | σ² at 20 K | σ² at 100 K | σ² at 200 K | σ² at 300 K | σ² at 450 K | σ² at 600 K | Correlation |
| --- | --- | --- | --- | --- | --- | --- | --- | --- | --- |
| V–O | 1.660 | 1 | 0.0016 | 0.0016 | 0.0016 | 0.0017 | 0.0018 | 0.0021 | 83% |
| V–O | 1.909 | 1 | 0.0023 | 0.0024 | 0.0026 | 0.0029 | 0.0037 | 0.0045 | 65% |
| V–O | 1.939 | 1 | 0.0026 | 0.0026 | 0.0028 | 0.0032 | 0.0041 | 0.0050 | 63% |
| V–O | 1.957 | 1 | 0.0025 | 0.0026 | 0.0028 | 0.0032 | 0.0040 | 0.0049 | 64% |
| V–O | 1.994 | 1 | 0.0030 | 0.0030 | 0.0034 | 0.0039 | 0.0051 | 0.0064 | 60% |
| Mn–O | 1.887 | 1 | 0.0025 | 0.0026 | 0.0028 | 0.0032 | 0.0040 | 0.0049 | 62% |
| Mn–O | 1.954 | 1 | 0.0031 | 0.0033 | 0.0039 | 0.0047 | 0.0063 | 0.0080 | 57% |
| Mn–O | 1.987 | 1 | 0.0027 | 0.0028 | 0.0033 | 0.0039 | 0.0051 | 0.0064 | 49% |
| Mn–O | 2.014 | 1 | 0.0027 | 0.0028 | 0.0032 | 0.0038 | 0.0050 | 0.0063 | 64% |
| Mn–O | 2.014 | 1 | 0.0027 | 0.0027 | 0.0031 | 0.0037 | 0.0048 | 0.0060 | 62% |
| Mn–O | 2.036 | 1 | 0.0031 | 0.0034 | 0.0042 | 0.0052 | 0.0071 | 0.0090 | 39% |
| Mn–O | 2.084 | 1 | 0.0029 | 0.0031 | 0.0036 | 0.0045 | 0.0059 | 0.0075 | 50% |
| Mn–O | 2.096 | 1 | 0.0033 | 0.0035 | 0.0041 | 0.0051 | 0.0068 | 0.0087 | 51% |
| Mn–O | 2.100 | 1 | 0.0033 | 0.0034 | 0.0041 | 0.0051 | 0.0069 | 0.0088 | 43% |
| Mn–O | 2.104 | 1 | 0.0032 | 0.0034 | 0.0041 | 0.0051 | 0.0069 | 0.0089 | 51% |
| Mn–O | 2.109 | 1 | 0.0035 | 0.0036 | 0.0044 | 0.0055 | 0.0074 | 0.0095 | 60% |
| Mn–O | 2.126 | 1 | 0.0033 | 0.0034 | 0.0040 | 0.0049 | 0.0066 | 0.0084 | 47% |
| Mn–O | 2.236 | 1 | 0.0049 | 0.0057 | 0.0079 | 0.0107 | 0.0153 | 0.0200 | 30% |
| Mn–O | 2.240 | 1 | 0.0046 | 0.0051 | 0.0069 | 0.0091 | 0.0128 | 0.0167 | 31% |
| Mn–O | 2.257 | 1 | 0.0046 | 0.0058 | 0.0086 | 0.0118 | 0.0169 | 0.0221 | 24% |
| Mn–O | 2.266 | 1 | 0.0051 | 0.0063 | 0.0095 | 0.0131 | 0.0189 | 0.0248 | 22% |
| Sb–O | 1.924 | 1 | 0.0018 | 0.0018 | 0.0019 | 0.0021 | 0.0025 | 0.0030 | 69% |
| Sb–O | 1.929 | 1 | 0.0018 | 0.0018 | 0.0019 | 0.0021 | 0.0025 | 0.0030 | 70% |
| Sb–O | 1.931 | 1 | 0.0019 | 0.0019 | 0.0020 | 0.0022 | 0.0027 | 0.0033 | 70% |
| Sb–O | 1.932 | 1 | 0.0018 | 0.0019 | 0.0020 | 0.0022 | 0.0026 | 0.0032 | 73% |
| Sb–O | 1.939 | 1 | 0.0019 | 0.0019 | 0.0020 | 0.0022 | 0.0026 | 0.0031 | 72% |
| Sb–O | 1.945 | 1 | 0.0019 | 0.0019 | 0.0020 | 0.0022 | 0.0027 | 0.0033 | 70% |
| Sb–O | 1.952 | 1 | 0.0020 | 0.0020 | 0.0021 | 0.0023 | 0.0028 | 0.0034 | 70% |
| Sb–O | 1.955 | 1 | 0.0020 | 0.0020 | 0.0021 | 0.0023 | 0.0028 | 0.0033 | 71% |
| Sb–O | 1.970 | 1 | 0.0020 | 0.0020 | 0.0021 | 0.0024 | 0.0029 | 0.0035 | 70% |
| Sb–O | 1.985 | 1 | 0.0021 | 0.0021 | 0.0022 | 0.0025 | 0.0031 | 0.0037 | 70% |
| Sb–O | 1.999 | 1 | 0.0021 | 0.0022 | 0.0023 | 0.0026 | 0.0033 | 0.0040 | 63% |
| Sb–O | 2.004 | 1 | 0.0022 | 0.0022 | 0.0024 | 0.0028 | 0.0035 | 0.0043 | 63% |
| Sb–O | 2.014 | 1 | 0.0022 | 0.0022 | 0.0025 | 0.0028 | 0.0036 | 0.0044 | 64% |
| Sb–O | 2.020 | 1 | 0.0022 | 0.0023 | 0.0025 | 0.0029 | 0.0036 | 0.0045 | 61% |
| Sb–O | 2.029 | 1 | 0.0022 | 0.0023 | 0.0025 | 0.0029 | 0.0037 | 0.0046 | 62% |
| Sb–O | 2.030 | 1 | 0.0023 | 0.0024 | 0.0026 | 0.0030 | 0.0038 | 0.0047 | 61% |
| Sb–O | 2.044 | 1 | 0.0023 | 0.0024 | 0.0027 | 0.0031 | 0.0040 | 0.0051 | 58% |
| Sb–O | 2.047 | 1 | 0.0023 | 0.0023 | 0.0026 | 0.0031 | 0.0040 | 0.0050 | 57% |

Where a shell is narrow, a measurement sees its thermal σ² and the static variance of its lengths added together. By kind, and split at any gap of over 0.2 Å, these are:

| Pair | Contacts in the primitive cell | Mean length (Å) | Static variance (Å²) | Thermal σ² at 20 K (Å²) | At 300 K | Range of lengths (Å) | Range of σ² at 300 K |
| --- | --- | --- | --- | --- | --- | --- | --- |
| V–O from 1.66 Å | 1 | 1.660 | 0.0000 | 0.0016 | 0.0017 | 1.660 to 1.660 | 0.0017 to 0.0017 |
| V–O from 1.91 Å | 4 | 1.950 | 0.0009 | 0.0026 | 0.0033 | 1.909 to 1.994 | 0.0029 to 0.0039 |
| Mn–O | 16 | 2.094 | 0.0118 | 0.0035 | 0.0062 | 1.887 to 2.266 | 0.0032 to 0.0131 |
| Sb–O | 18 | 1.980 | 0.0018 | 0.0021 | 0.0025 | 1.924 to 2.047 | 0.0021 to 0.0031 |

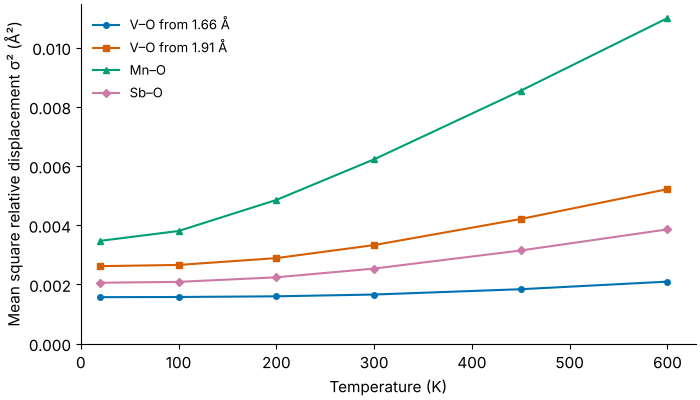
The mean σ² of each kind of near contact in S10. A stiff bond has a small value that rises slowly.

#### Pair distribution

Every pair within 13.5 Å adds a Gaussian of variance σ² at its distance. With ρᵢⱼ(r) the pairs of two elements per Å and per atom, each counted from both of its atoms, ρ the atoms per Å³ and w an element's weight, G(r) = Σ wᵢ·wⱼ·ρᵢⱼ(r)/(⟨w⟩²·r) − 4πr·ρ. Here ρ = 1/11.940. For X-rays w is taken as the atomic number, and for neutrons it is the natural element's scattering length in pymatgen's table. That length is negative for Mn and V, whose pairs with the other elements give negative peaks. At 300 K, in 1/Å²:

| r (Å) | X-rays | neutrons |
| --- | --- | --- |
| 1.20 | −1.26 | −1.26 |
| 1.30 | −1.37 | −1.37 |
| 1.40 | −1.47 | −1.47 |
| 1.50 | −1.58 | −1.58 |
| 1.60 | −1.56 | −1.71 |
| 1.70 | −1.58 | −1.84 |
| 1.80 | −1.67 | −2.00 |
| 1.90 | 3.15 | 2.76 |
| 2.00 | 5.95 | 4.51 |
| 2.10 | 0.77 | −3.14 |
| 2.20 | −1.49 | −3.95 |
| 2.30 | −2.03 | −3.24 |
| 2.40 | −2.36 | −2.55 |
| 2.50 | −2.38 | −0.42 |
| 2.60 | −2.38 | 0.86 |
| 2.70 | −2.22 | 3.44 |
| 2.80 | −1.77 | 7.28 |
| 2.90 | −0.56 | 7.82 |
| 3.00 | −1.03 | 4.61 |
| 3.10 | 4.00 | 1.88 |
| 3.20 | −1.48 | −0.80 |
| 3.30 | −1.84 | −2.09 |
| 3.40 | −0.76 | −3.26 |
| 3.50 | 2.02 | −4.51 |
| 3.60 | 10.81 | −4.39 |
| 3.70 | 5.64 | −2.90 |
| 3.80 | −0.15 | −1.86 |
| 3.90 | −0.83 | 0.52 |
| 4.00 | −0.88 | 1.18 |
| 4.10 | −1.97 | −0.76 |
| 4.20 | −2.67 | −1.67 |
| 4.30 | −2.24 | −2.43 |
| 4.40 | −1.01 | −2.64 |
| 4.50 | −0.22 | −2.74 |
| 4.60 | 1.98 | −0.03 |
| 4.70 | 2.08 | 1.32 |
| 4.80 | −1.25 | 0.58 |
| 4.90 | −2.37 | 1.45 |
| 5.00 | −1.30 | 4.12 |
| 5.10 | 1.49 | 6.92 |
| 5.20 | −0.09 | 5.06 |
| 5.30 | −2.06 | 1.49 |
| 5.40 | −1.17 | 0.32 |
| 5.50 | 0.74 | −0.08 |
| 5.60 | 3.51 | 0.36 |
| 5.70 | 2.99 | 1.48 |
| 5.80 | −0.21 | 0.36 |
| 5.90 | −1.38 | −1.07 |
| 6.00 | −1.44 | −1.67 |
| 6.10 | −0.95 | −2.43 |
| 6.20 | 1.13 | −2.96 |
| 6.30 | 3.09 | −2.77 |
| 6.40 | −0.77 | −3.06 |
| 6.50 | −2.64 | −2.91 |
| 6.60 | −2.74 | −2.33 |
| 6.70 | −2.57 | −1.25 |
| 6.80 | −0.68 | 1.76 |
| 6.90 | 3.25 | 4.57 |
| 7.00 | 2.61 | 2.85 |
| 7.10 | −0.15 | 0.16 |
| 7.20 | −0.66 | −0.30 |
| 7.30 | −0.31 | 0.64 |
| 7.40 | 1.31 | 2.02 |
| 7.50 | 3.43 | 3.00 |
| 7.60 | 1.90 | 3.98 |
| 7.70 | −0.92 | 3.68 |
| 7.80 | −1.23 | 1.25 |
| 7.90 | 0.41 | −1.31 |
| 8.00 | −0.18 | −3.61 |

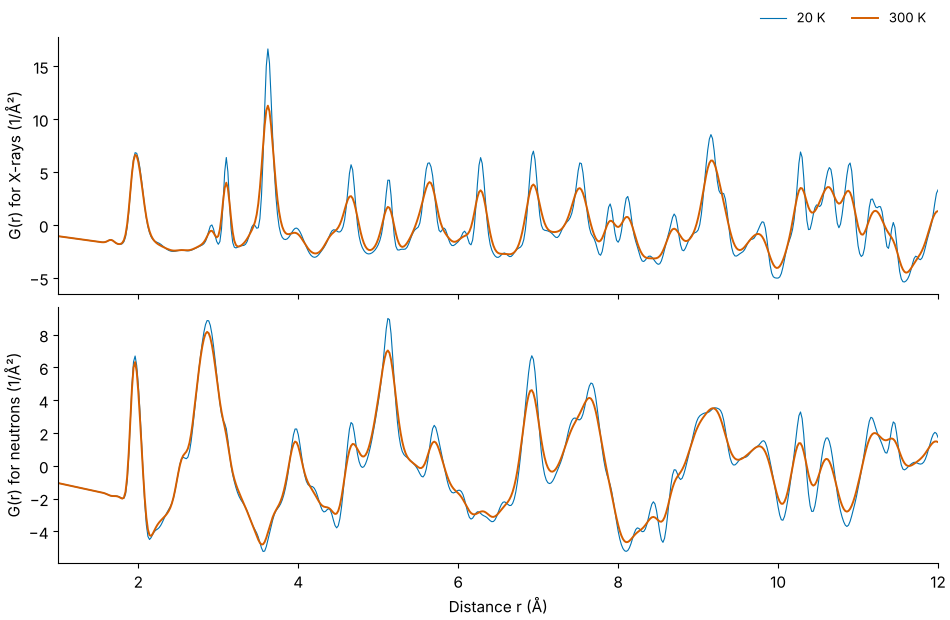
The reduced pair distribution function of S10 at 20 and 300 K, weighted for X-rays and for neutrons. The peaks' widths come from harmonic vibration alone, with no instrument's blur.

#### Kinetic energies and isotopes

An atom's kinetic energy K is half of its share of every mode's energy, and its mean force constant is its mass times its mean square angular frequency. K exceeds the classical 3kT/2 by an amount that, when hot, goes as the force constant over the mass, so among one element's sites the stiffest draws the heavy isotopes most. Modes too soft to count elsewhere are given their classical energy here. For a nominal isotope one unit heavier than the element's mean mass m, whether or not it has one, ln β = (K/kT − 3/2)/(m + 1), to first order in the mass. For the first site below at 300 K that is (54.770/25.852 − 1.5)/(16.00 + 1) = 36.39×10⁻³. Between two phases at equilibrium the difference of their 1000 ln β is the vibrational part of the fractionation, per thousand. In the heaviest elements the nucleus's size matters more.

| Element | Atoms | Nearest neighbour (Å) | K at 20 K (meV) | K at 300 K | K at 600 K | Force constant (N/m) | 1000 ln β at 300 K | At 600 K |
| --- | --- | --- | --- | --- | --- | --- | --- | --- |
| O | 1 | 1.939 | 42.230 | 54.770 | 86.266 | 228 | 36.39 | 9.91 |
| O | 1 | 1.939 | 41.780 | 54.405 | 86.059 | 223 | 35.56 | 9.67 |
| O | 1 | 1.987 | 45.310 | 56.261 | 87.076 | 249 | 39.78 | 10.83 |
| O | 1 | 1.931 | 43.425 | 55.682 | 86.836 | 244 | 38.47 | 10.56 |
| O | 1 | 1.985 | 46.213 | 56.973 | 87.493 | 261 | 41.40 | 11.31 |
| O | 1 | 1.952 | 42.728 | 54.925 | 86.341 | 230 | 36.74 | 10.00 |
| O | 1 | 1.929 | 45.125 | 56.666 | 87.423 | 260 | 40.71 | 11.23 |
| O | 1 | 1.924 | 45.089 | 56.730 | 87.477 | 262 | 40.85 | 11.29 |
| O | 1 | 1.909 | 41.319 | 54.785 | 86.438 | 235 | 36.43 | 10.11 |
| O | 1 | 1.970 | 45.383 | 56.509 | 87.242 | 254 | 40.35 | 11.02 |
| O | 1 | 1.887 | 46.161 | 57.219 | 87.681 | 266 | 41.96 | 11.52 |
| O | 1 | 2.004 | 45.283 | 56.306 | 87.108 | 250 | 39.89 | 10.87 |
| O | 1 | 1.660 | 41.788 | 56.009 | 87.409 | 265 | 39.21 | 11.21 |
| V | 1 | 1.660 | 34.073 | 50.696 | 84.128 | 553 | 8.88 | 2.45 |
| Mn | 1 | 1.887 | 26.311 | 45.488 | 81.068 | 311 | 4.64 | 1.21 |
| Mn | 1 | 2.014 | 18.693 | 42.340 | 79.396 | 162 | 2.46 | 0.64 |
| Mn | 1 | 2.084 | 16.687 | 41.603 | 79.006 | 128 | 1.95 | 0.50 |
| Sb | 1 | 1.939 | 22.387 | 44.598 | 80.650 | 611 | 1.83 | 0.49 |
| Sb | 1 | 1.931 | 22.316 | 44.395 | 80.533 | 588 | 1.77 | 0.47 |
| Sb | 1 | 1.924 | 22.651 | 44.390 | 80.522 | 585 | 1.77 | 0.47 |

### Limits

The motion is harmonic, so the peaks are symmetric. These values have no error bar of their own. The potential has no spins, so magnetic order, its heat capacity and its coupling to the lattice are left out. No separate long-range electric term is added to the phonons, so the splitting of longitudinal from transverse optical modes is missing at Γ and rough near it.

## Carrier masses of Mn3VSb3O13 (S10)

The bands are VASP's, in r²SCAN, with a Hubbard U where the polymorph has one.

The values are those of state S10, which stands for the polymorph.

### The bands

The cell, in Å, is the one relaxed in r²SCAN+rVV10, with 20 atoms. Tensors below are in its Cartesian frame, directions in square brackets are the nearest short multiples of its vectors, within 8°, and k-points are fractions of its reciprocal vectors.

```
    4.6434    -0.1545    -0.0323
    0.1668     5.1614     0.0444
    0.5456     2.5772    10.0050
```

The density was found in r²SCAN+U without spin–orbit coupling, in VASP, with plane waves to 500 eV on a 6×5×3 mesh. rVV10, which serves the forces, is left out. U − J is 2.2 eV on V d, as fixed by matching HSE06's moment in this compound; 1.7 eV on Mn d, as fixed by matching HSE06's moment in this compound. The moments were started parallel, as in the lowest of the calculated orders, and the cell ended with 15.0 μB. That state is kept at every temperature. That parts the two spins' edges by over 1.2 eV for holes and 721 meV for electrons. Once heat disorders the moments both spins would count alike, which can double a band's effective density of states and add up to (k/e) ln 2 to the size of its Seebeck coefficient.

VASP printed these iterations, with the energy, its change and the residuals:

```
       N       E                     dE             d eps       ncg     rms          rms(c)
DAV:   1     0.456633042608E+04    0.45663E+04   -0.59936E+04 39464   0.127E+04
DAV:   2     0.151470400719E+04   -0.30516E+04   -0.27608E+04 37916   0.250E+03
DAV:   3     0.162110862107E+03   -0.13526E+04   -0.12627E+04 40384   0.904E+02
DAV:   4    -0.213033165203E+03   -0.37514E+03   -0.34920E+03 42288   0.604E+02
DAV:   5    -0.303269021222E+03   -0.90236E+02   -0.86435E+02 40572   0.408E+02
DAV:   6    -0.335614729184E+03   -0.32346E+02   -0.31149E+02 42688   0.197E+02    0.617E+01
DAV:   7    -0.253054956152E+03    0.82560E+02   -0.12048E+02 39832   0.197E+02    0.386E+01
DAV:   8    -0.252486429103E+03    0.56853E+00   -0.70328E+01 42400   0.106E+02    0.300E+01
DAV:   9    -0.252747172628E+03   -0.26074E+00   -0.22576E+01 42608   0.679E+01    0.261E+01
DAV:  10    -0.253078213515E+03   -0.33104E+00   -0.15795E+01 42096   0.567E+01    0.173E+01
DAV:  11    -0.254169089986E+03   -0.10909E+01   -0.41351E+00 38536   0.379E+01    0.107E+01
DAV:  12    -0.254151274811E+03    0.17815E-01   -0.24002E+00 42576   0.228E+01    0.464E+00
DAV:  13    -0.254229023577E+03   -0.77749E-01   -0.60484E-01 40272   0.164E+01    0.270E+00
DAV:  14    -0.254264643972E+03   -0.35620E-01   -0.48605E-01 42160   0.106E+01    0.132E+00
DAV:  15    -0.254275478440E+03   -0.10834E-01   -0.15720E-01 42592   0.790E+00    0.105E+00
DAV:  16    -0.254278002265E+03   -0.25238E-02   -0.32864E-02 42328   0.369E+00    0.486E-01
DAV:  17    -0.254279356195E+03   -0.13539E-02   -0.18057E-02 41160   0.262E+00    0.224E-01
DAV:  18    -0.254280050985E+03   -0.69479E-03   -0.61063E-03 42672   0.106E+00    0.144E-01
DAV:  19    -0.254280274816E+03   -0.22383E-03   -0.15524E-03 34184   0.501E-01    0.849E-02
DAV:  20    -0.254280342977E+03   -0.68161E-04   -0.61201E-04 26752   0.417E-01    0.457E-02
DAV:  21    -0.254280382648E+03   -0.39671E-04   -0.20652E-04 21744   0.256E-01    0.241E-02
DAV:  22    -0.254280410113E+03   -0.27465E-04   -0.93766E-05 19768   0.201E-01    0.197E-02
DAV:  23    -0.254280417020E+03   -0.69065E-05   -0.54651E-05 18880   0.160E-01    0.798E-03
DAV:  24    -0.254280420522E+03   -0.35027E-05   -0.30334E-05 18400   0.134E-01
   1 F= -.25428042E+03 E0= -.25428042E+03  d E =-.233416E-44  mag=    15.0002
```

Transport needs the bands' slopes within a few kT of each edge, which a uniform mesh smooths over where a valley is narrow. So the levels were found on a 10×8×4 mesh. No band bends sharply enough near an edge to need a finer spacing there. The mesh has 164 distinct k-points. 5 valence and 3 conduction levels come within 1.2 eV of the edges, and BoltzTraP2 fitted each by a Fourier series that reaches 86 Å in real space. The density, the levels and the fit took 2389 s on 16 CPUs (AMD EPYC).

These are the levels in eV that VASP returned at the 160 k-points that come nearest to either edge, with the nearest first. V1 is the highest valence level and C1 the lowest conduction level.

| k | V3 | V2 | V1 | C1 | C2 | C3 |
| --- | --- | --- | --- | --- | --- | --- |
| (0, 0.5, 0) | 5.0510 | 5.1093 | 5.6893 | 6.2906 | 7.4709 | 7.9957 |
| (0.2, 0.125, 0.5) | 4.8439 | 5.0090 | 5.5782 | 6.2540 | 7.3711 | 7.6886 |
| (0, 0.5, 0.25) | 5.0794 | 5.1545 | 5.6786 | 6.2824 | 7.4937 | 7.9913 |
| (0.2, 0.25, −0.25) | 4.8192 | 5.0406 | 5.5998 | 6.2544 | 7.4502 | 7.8463 |
| (0.1, 0.375, −0.25) | 4.9799 | 5.1079 | 5.6365 | 6.2619 | 7.4699 | 7.9376 |
| (0.1, 0.25, 0.5) | 4.8719 | 5.0696 | 5.5637 | 6.2625 | 7.4284 | 7.8232 |
| (0.2, 0.125, −0.25) | 4.8814 | 4.9957 | 5.5621 | 6.2629 | 7.3935 | 7.5796 |
| (0.1, 0.25, −0.25) | 4.8723 | 5.0514 | 5.5522 | 6.2642 | 7.4047 | 7.7781 |
| (0, 0.5, 0.5) | 5.0860 | 5.1988 | 5.6672 | 6.2741 | 7.5156 | 7.9859 |
| (0.2, 0.25, 0.5) | 4.7572 | 5.0576 | 5.5926 | 6.2728 | 7.4556 | 7.8766 |
| (0.1, 0.375, 0.5) | 4.9682 | 5.1488 | 5.6243 | 6.2736 | 7.5012 | 7.9204 |
| (0.1, 0.5, 0) | 5.0586 | 5.0961 | 5.6537 | 6.3107 | 7.4798 | 7.9931 |
| (0.3, 0.125, −0.25) | 4.9371 | 4.9999 | 5.6177 | 6.2866 | 7.4583 | 7.7427 |
| (0.2, 0.125, 0.25) | 4.7821 | 5.0292 | 5.5619 | 6.2870 | 7.4099 | 7.5418 |
| (0.1, 0.125, 0.5) | 4.8141 | 4.9972 | 5.4938 | 6.2876 | 7.2710 | 7.5373 |
| (0.1, 0.375, 0) | 4.8913 | 5.1161 | 5.6228 | 6.2883 | 7.4749 | 7.9445 |
| (0.1, 0.25, 0.25) | 4.8643 | 5.0921 | 5.5551 | 6.2890 | 7.4818 | 7.6435 |
| (0.1, 0.25, 0) | 4.8738 | 5.0763 | 5.5432 | 6.2906 | 7.4359 | 7.6275 |
| (0.1, 0.5, −0.25) | 5.0703 | 5.1580 | 5.6407 | 6.3028 | 7.4882 | 7.9931 |
| (0.3, 0.125, 0.5) | 4.8824 | 5.0275 | 5.6039 | 6.2923 | 7.4413 | 7.8373 |
| (0, 0.375, 0.5) | 5.0545 | 5.1611 | 5.6047 | 6.2927 | 7.5081 | 7.9186 |
| (0.1, 0.125, 0.25) | 4.7937 | 5.0152 | 5.5054 | 6.2934 | 7.2549 | 7.3334 |
| (0.2, 0.25, 0) | 4.8100 | 5.0532 | 5.5696 | 6.2952 | 7.4948 | 7.7405 |
| (0.2, 0.125, 0) | 4.8278 | 5.0203 | 5.5466 | 6.2958 | 7.4672 | 7.4739 |
| (0, 0.375, −0.25) | 5.0195 | 5.1085 | 5.6206 | 6.2963 | 7.4726 | 7.9258 |
| (0.1, 0.5, 0.25) | 4.9849 | 5.1227 | 5.6351 | 6.3262 | 7.5083 | 7.9897 |
| (0.1, 0.125, −0.25) | 4.8526 | 4.9874 | 5.4816 | 6.2978 | 7.2616 | 7.4158 |
| (0.5, 0, 0) | 4.9465 | 5.1862 | 5.6341 | 6.3917 | 7.4891 | 7.9032 |
| (0.1, 0.375, 0.25) | 4.9268 | 5.1501 | 5.6109 | 6.2998 | 7.5124 | 7.9125 |
| (0, 0.375, 0.25) | 5.0317 | 5.1986 | 5.6079 | 6.3009 | 7.4994 | 7.9008 |
| (0.2, 0, 0.5) | 4.9515 | 5.0322 | 5.5111 | 6.3020 | 7.3413 | 7.5618 |
| (0.2, 0.375, −0.25) | 4.8443 | 5.0992 | 5.5894 | 6.3021 | 7.4898 | 7.9299 |
| (0.3, 0, 0.5) | 4.9678 | 5.1289 | 5.5706 | 6.3026 | 7.4345 | 7.7459 |
| (0, 0.375, 0) | 5.0011 | 5.1539 | 5.6236 | 6.3049 | 7.4588 | 7.9162 |
| (0.2, 0, 0.25) | 4.9353 | 5.0400 | 5.5154 | 6.3059 | 7.3256 | 7.4390 |
| (0.1, 0.125, 0) | 4.8220 | 5.0076 | 5.4915 | 6.3070 | 7.2352 | 7.2526 |
| (0.1, 0.5, 0.5) | 5.0384 | 5.1614 | 5.6222 | 6.3184 | 7.5161 | 7.9903 |
| (0.3, 0.25, −0.25) | 4.7733 | 5.0355 | 5.5838 | 6.3122 | 7.4943 | 7.8740 |
| (0.4, 0, 0) | 4.9727 | 5.1333 | 5.6204 | 6.3736 | 7.4889 | 7.8163 |
| (0.2, 0.25, 0.25) | 4.7654 | 5.0689 | 5.5622 | 6.3137 | 7.5027 | 7.7559 |
| (0.2, 0, −0.25) | 4.9490 | 5.0077 | 5.4963 | 6.3143 | 7.3782 | 7.4221 |
| (0.5, 0, 0.25) | 4.9776 | 5.1596 | 5.6180 | 6.3767 | 7.4842 | 7.9222 |
| (0.3, 0, −0.25) | 4.9713 | 5.1018 | 5.5731 | 6.3160 | 7.4565 | 7.6438 |
| (0.4, 0.125, 0) | 4.9670 | 5.0315 | 5.6149 | 6.3702 | 7.5009 | 7.8390 |
| (0.2, 0.375, 0) | 4.8340 | 5.0910 | 5.5798 | 6.3186 | 7.5074 | 7.9384 |
| (0.2, 0, 0) | 4.9216 | 5.0215 | 5.5000 | 6.3201 | 7.3281 | 7.3761 |
| (0.4, 0, −0.25) | 4.9598 | 5.1762 | 5.6115 | 6.3511 | 7.4761 | 7.8171 |
| (0.3, 0, 0.25) | 4.9789 | 5.0877 | 5.5657 | 6.3238 | 7.4497 | 7.6944 |
| (0.4, 0.125, −0.25) | 4.9646 | 5.0387 | 5.6089 | 6.3411 | 7.4861 | 7.8606 |
| (0, 0.25, 0.5) | 4.9613 | 5.0751 | 5.4843 | 6.3259 | 7.4353 | 7.7664 |
| (0, 0.25, −0.25) | 4.9219 | 5.0766 | 5.5000 | 6.3264 | 7.3863 | 7.7162 |
| (0.1, 0, 0.25) | 4.8651 | 4.9841 | 5.4619 | 6.3277 | 7.1089 | 7.2173 |
| (0.4, 0, 0.25) | 5.0304 | 5.0792 | 5.6046 | 6.3621 | 7.4807 | 7.8923 |
| (0.3, 0.125, 0) | 4.9017 | 5.0122 | 5.5987 | 6.3282 | 7.4957 | 7.6882 |
| (0, 0.25, 0.25) | 4.9681 | 5.1195 | 5.4933 | 6.3307 | 7.4694 | 7.5749 |
| (0.1, 0, 0) | 4.8399 | 4.9794 | 5.4564 | 6.3307 | 7.0652 | 7.0789 |
| (0.5, 0, 0.5) | 5.0386 | 5.1045 | 5.6019 | 6.3622 | 7.4792 | 7.9428 |
| (0, 0.25, 0) | 4.9566 | 5.1133 | 5.5091 | 6.3327 | 7.3792 | 7.5555 |
| (0.3, 0.125, 0.25) | 4.8396 | 5.0339 | 5.5852 | 6.3338 | 7.4715 | 7.7625 |
| (0.2, 0.375, 0.5) | 4.8164 | 5.1149 | 5.5533 | 6.3366 | 7.5099 | 7.9107 |
| (0.3, 0, 0) | 5.0001 | 5.0410 | 5.5684 | 6.3375 | 7.4881 | 7.6041 |
| (0.4, 0, 0.5) | 4.9888 | 5.1497 | 5.5948 | 6.3401 | 7.4694 | 7.8849 |
| (0.3, 0.25, 0) | 4.7906 | 5.0318 | 5.5729 | 6.3392 | 7.5242 | 7.8220 |
| (0, 0, 0) | 4.8081 | 4.9577 | 5.4436 | 6.3399 | 6.9228 | 6.9751 |
| (0.5, 0.125, 0) | 4.9760 | 5.1098 | 5.5904 | 6.3875 | 7.5072 | 7.9014 |
| (0.1, 0, 0.5) | 4.8843 | 4.9668 | 5.4387 | 6.3436 | 7.1826 | 7.3947 |
| (0.1, 0, −0.25) | 4.8670 | 4.9607 | 5.4344 | 6.3447 | 7.1559 | 7.2170 |
| (0.4, 0.125, 0.25) | 4.9129 | 5.0477 | 5.5880 | 6.3822 | 7.4937 | 7.9123 |
| (0.3, 0.25, 0.5) | 4.7086 | 5.0484 | 5.5470 | 6.3449 | 7.4912 | 7.8958 |
| (0, 0.125, 0.25) | 4.8739 | 4.9967 | 5.4351 | 6.3456 | 7.1674 | 7.2394 |
| (0, 0.125, 0) | 4.8924 | 4.9961 | 5.4542 | 6.3464 | 7.0894 | 7.1530 |
| (0.2, 0.375, 0.25) | 4.8087 | 5.1066 | 5.5445 | 6.3523 | 7.5311 | 7.9070 |
| (0.4, 0.125, 0.5) | 4.9046 | 5.0513 | 5.5803 | 6.3540 | 7.4793 | 7.9421 |
| (0.1, −0.375, 0) | 5.0458 | 5.1875 | 5.5689 | 6.3540 | 7.4642 | 7.9045 |
| (0, 0.125, −0.25) | 4.8921 | 4.9874 | 5.4370 | 6.3551 | 7.1627 | 7.3347 |
| (0, 0.125, 0.5) | 4.8663 | 4.9861 | 5.4171 | 6.3561 | 7.2231 | 7.4619 |
| (0, 0, 0.25) | 4.8172 | 4.9597 | 5.4256 | 6.3566 | 7.0137 | 7.1291 |
| (0.3, −0.125, 0.5) | 4.9225 | 5.2355 | 5.4781 | 6.3578 | 7.4793 | 7.7803 |
| (0.5, 0.125, −0.25) | 4.9887 | 5.0746 | 5.5749 | 6.3726 | 7.5018 | 7.9295 |
| (0.1, −0.375, 0.25) | 5.0141 | 5.1214 | 5.5687 | 6.3579 | 7.4903 | 7.9293 |
| (0.3, −0.125, 0.25) | 4.9427 | 5.2100 | 5.4951 | 6.3601 | 7.4715 | 7.7492 |
| (0.5, 0.125, 0.25) | 4.9258 | 5.1358 | 5.5714 | 6.3942 | 7.5049 | 7.9352 |
| (0.1, −0.375, −0.25) | 5.0573 | 5.1930 | 5.5417 | 6.3622 | 7.4925 | 7.9058 |
| (0.2, 0.5, 0) | 4.9654 | 5.1026 | 5.5583 | 6.3631 | 7.5051 | 7.9715 |
| (0.3, −0.125, −0.25) | 4.9761 | 5.1544 | 5.4888 | 6.3659 | 7.4955 | 7.6852 |
| (0.1, −0.375, 0.5) | 5.0457 | 5.1170 | 5.5442 | 6.3661 | 7.5172 | 7.9332 |
| (0.2, −0.125, 0.25) | 4.9424 | 5.1785 | 5.4438 | 6.3675 | 7.3776 | 7.5488 |
| (0.4, −0.125, 0.5) | 4.8956 | 5.2072 | 5.5277 | 6.3677 | 7.4994 | 7.8988 |
| (0.3, −0.125, 0) | 5.0105 | 5.1171 | 5.5034 | 6.3686 | 7.4875 | 7.6606 |
| (0.4, −0.125, 0.25) | 4.9758 | 5.1368 | 5.5473 | 6.3694 | 7.5017 | 7.9062 |
| (0.3, 0.25, 0.25) | 4.7574 | 5.0446 | 5.5376 | 6.3709 | 7.5208 | 7.8392 |
| (0.2, −0.125, 0) | 4.9613 | 5.1300 | 5.4408 | 6.3713 | 7.3917 | 7.4247 |
| (0.1, −0.125, 0) | 4.9411 | 5.0491 | 5.4299 | 6.3716 | 7.1880 | 7.2245 |
| (0, 0, 0.5) | 4.8234 | 4.9592 | 5.4068 | 6.3722 | 7.0962 | 7.3261 |
| (0.2, −0.125, 0.5) | 4.9372 | 5.1510 | 5.4275 | 6.3737 | 7.4210 | 7.6316 |
| (0.3, 0.375, 0) | 4.7158 | 5.0734 | 5.5008 | 6.3741 | 7.5442 | 7.8961 |
| (0.2, 0.5, −0.25) | 4.9459 | 5.1279 | 5.5342 | 6.3759 | 7.4997 | 7.9746 |
| (0.4, 0.25, −0.25) | 4.7506 | 5.0428 | 5.5127 | 6.3760 | 7.5264 | 7.8974 |
| (0.4, −0.125, 0) | 5.0272 | 5.1026 | 5.5561 | 6.3791 | 7.5068 | 7.8442 |
| (0.2, −0.125, −0.25) | 4.9786 | 5.0771 | 5.4260 | 6.3770 | 7.4625 | 7.4832 |
| (0.5, 0.125, 0.5) | 4.9035 | 5.1107 | 5.5557 | 6.3795 | 7.4988 | 7.9711 |
| (0.4, −0.125, −0.25) | 4.9369 | 5.1943 | 5.5374 | 6.3775 | 7.5046 | 7.8449 |
| (0.1, −0.125, 0.25) | 4.9400 | 5.0546 | 5.4300 | 6.3785 | 7.2246 | 7.3869 |
| (0.3, 0.375, −0.25) | 4.6976 | 5.0827 | 5.4815 | 6.3796 | 7.5256 | 7.8957 |
| (0.4, 0.25, 0) | 4.8139 | 5.0254 | 5.5332 | 6.3802 | 7.5405 | 7.8624 |
| (0.1, −0.125, −0.25) | 4.9359 | 5.0116 | 5.3982 | 6.3825 | 7.2865 | 7.3051 |
| (0.1, −0.25, 0.25) | 4.9686 | 5.1528 | 5.4582 | 6.3835 | 7.4157 | 7.7156 |
| (0.2, 0.5, 0.25) | 4.9153 | 5.0915 | 5.5344 | 6.3835 | 7.5298 | 7.9712 |
| (0.1, −0.25, 0) | 4.9875 | 5.1872 | 5.4548 | 6.3850 | 7.3978 | 7.5751 |
| (0.1, −0.125, 0.5) | 4.9272 | 5.0248 | 5.3980 | 6.3891 | 7.3010 | 7.5028 |
| (0.1, −0.25, 0.5) | 4.9485 | 5.1029 | 5.4325 | 6.3920 | 7.4749 | 7.7662 |
| (0.1, −0.25, −0.25) | 4.9948 | 5.1458 | 5.4270 | 6.3931 | 7.4841 | 7.5990 |
| (0.2, 0.5, 0.5) | 4.8820 | 5.1150 | 5.5121 | 6.3952 | 7.5238 | 7.9773 |
| (0.5, 0.25, 0) | 4.8694 | 5.0435 | 5.4760 | 6.3954 | 7.5480 | 7.8921 |
| (0.4, −0.25, −0.25) | 4.9607 | 5.0806 | 5.4344 | 6.3988 | 7.5361 | 7.9163 |
| (0.4, −0.25, 0.5) | 4.9243 | 5.1094 | 5.4213 | 6.3996 | 7.5404 | 7.9724 |
| (0.4, −0.25, 0) | 4.9277 | 5.0619 | 5.4586 | 6.3998 | 7.5332 | 7.9021 |
| (0.4, 0.25, 0.5) | 4.7672 | 5.0410 | 5.4793 | 6.4006 | 7.5221 | 7.9241 |
| (0.4, −0.25, 0.25) | 4.8872 | 5.0858 | 5.4474 | 6.4007 | 7.5376 | 7.9552 |
| (0.5, 0.25, −0.25) | 4.7973 | 5.0533 | 5.4530 | 6.4009 | 7.5442 | 7.9335 |
| (0.3, −0.25, 0.5) | 4.9592 | 5.1734 | 5.4142 | 6.4021 | 7.5248 | 7.9030 |
| (0.3, −0.25, 0.25) | 4.9351 | 5.1747 | 5.4460 | 6.4022 | 7.5100 | 7.8891 |
| (0.3, 0.375, 0.25) | 4.7315 | 5.0733 | 5.4616 | 6.4024 | 7.5547 | 7.8804 |
| (0.2, −0.375, 0.25) | 5.0228 | 5.1185 | 5.4905 | 6.4028 | 7.5145 | 7.9496 |
| (0.2, −0.25, 0.25) | 4.9685 | 5.2201 | 5.4302 | 6.4045 | 7.4683 | 7.7839 |
| (0.5, 0.25, 0.25) | 4.9136 | 5.0306 | 5.4581 | 6.4049 | 7.5454 | 7.9141 |
| (0.4, 0.25, 0.25) | 4.8257 | 5.0222 | 5.5005 | 6.4051 | 7.5363 | 7.8833 |
| (0.2, −0.375, 0) | 5.0173 | 5.1505 | 5.4973 | 6.4057 | 7.4872 | 7.9238 |
| (0.3, 0.375, 0.5) | 4.7121 | 5.0834 | 5.4420 | 6.4075 | 7.5348 | 7.8850 |
| (0.3, −0.25, −0.25) | 4.9871 | 5.0940 | 5.4364 | 6.4092 | 7.5151 | 7.8318 |
| (0.3, −0.25, 0) | 4.9423 | 5.1233 | 5.4622 | 6.4095 | 7.4992 | 7.8183 |
| (0.5, 0.25, 0.5) | 4.8645 | 5.0445 | 5.4352 | 6.4102 | 7.5417 | 7.9677 |
| (0.2, −0.25, 0) | 4.9675 | 5.1977 | 5.4409 | 6.4118 | 7.4539 | 7.6799 |
| (0.2, −0.25, 0.5) | 4.9713 | 5.1544 | 5.4159 | 6.4126 | 7.5061 | 7.8226 |
| (0.4, 0.375, 0) | 4.6453 | 5.0595 | 5.4008 | 6.4126 | 7.5718 | 7.8694 |
| (0.3, 0.5, 0) | 4.7974 | 5.0910 | 5.4301 | 6.4156 | 7.5405 | 7.9275 |
| (0.5, 0.375, 0.25) | 4.7605 | 5.0226 | 5.3334 | 6.4187 | 7.5784 | 7.8777 |
| (0.3, 0.5, 0.25) | 4.8288 | 5.0689 | 5.4148 | 6.4188 | 7.5566 | 7.9287 |
| (0.2, −0.375, 0.5) | 4.9631 | 5.0916 | 5.4742 | 6.4194 | 7.5258 | 7.9620 |
| (0.2, −0.25, −0.25) | 4.9758 | 5.1247 | 5.4265 | 6.4195 | 7.4984 | 7.7027 |
| (0.4, −0.375, 0.5) | 4.8799 | 5.0120 | 5.3300 | 6.4200 | 7.5647 | 7.9471 |
| (0.4, 0.375, 0.25) | 4.7118 | 5.0428 | 5.3839 | 6.4202 | 7.5743 | 7.8636 |
| (0.3, −0.375, 0.25) | 4.9605 | 5.0700 | 5.4121 | 6.4206 | 7.5412 | 7.9591 |
| (0.2, −0.375, −0.25) | 4.9950 | 5.1142 | 5.4807 | 6.4225 | 7.4986 | 7.9400 |
| (0.5, 0.375, 0) | 4.6673 | 5.0500 | 5.3342 | 6.4256 | 7.5794 | 7.8774 |
| (0.5, 0.375, 0.5) | 4.7744 | 5.0122 | 5.3110 | 6.4256 | 7.5764 | 7.9005 |
| (0.4, −0.375, −0.25) | 4.8260 | 5.0308 | 5.3447 | 6.4259 | 7.5553 | 7.9255 |
| (0.4, −0.375, 0.25) | 4.8209 | 5.0337 | 5.3426 | 6.4260 | 7.5667 | 7.9315 |
| (0.4, 0.375, −0.25) | 4.6565 | 5.0654 | 5.3665 | 6.4262 | 7.5604 | 7.8797 |
| (0.3, −0.375, 0.5) | 4.9493 | 5.0548 | 5.3928 | 6.4277 | 7.5419 | 7.9806 |
| (0.5, 0.5, 0.5) | 4.7046 | 5.0045 | 5.2641 | 6.4282 | 7.5880 | 7.8744 |
| (0.4, 0.5, 0.25) | 4.7120 | 5.0438 | 5.3124 | 6.4294 | 7.5813 | 7.8881 |
| (0.3, −0.375, 0) | 4.8995 | 5.0820 | 5.4286 | 6.4320 | 7.5205 | 7.9452 |
| (0.4, −0.375, 0) | 4.7564 | 5.0506 | 5.3554 | 6.4320 | 7.5573 | 7.9137 |
| (0.5, 0.375, −0.25) | 4.7039 | 5.0412 | 5.3119 | 6.4323 | 7.5774 | 7.8967 |
| (0.3, 0.5, −0.25) | 4.7607 | 5.0932 | 5.4009 | 6.4331 | 7.5295 | 7.9287 |
| (0.4, 0.375, 0.5) | 4.7030 | 5.0483 | 5.3499 | 6.4334 | 7.5627 | 7.8766 |
| (0.4, 0.5, 0.5) | 4.7300 | 5.0271 | 5.2953 | 6.4352 | 7.5738 | 7.8905 |
| (0.5, 0.5, 0.25) | 4.6560 | 5.0318 | 5.2638 | 6.4354 | 7.5886 | 7.8717 |
| (0.3, 0.5, 0.5) | 4.7874 | 5.0719 | 5.3860 | 6.4358 | 7.5455 | 7.9319 |

BoltzTraP2 returned 5.6892 eV for the valence band's top and 6.2435 eV for the conduction band's bottom. Their difference is a gap of 0.554 eV, against 0.352 eV in the run that relaxed the cell, which had rVV10 and other settings, and no Hubbard term. The gap is left as it is, with no hybrid's correction.

A series can swing between its points, so 40 further k-points beside the edges were calculated and kept out of the fit:

| k | V1 calculated | V1 fitted | C1 calculated | C1 fitted |
| --- | --- | --- | --- | --- |
| (−0.004, −0.496, −0.018) | 5.6891 | 5.6891 | 6.2906 | 6.2906 |
| (0.011, 0.48, −0.013) | 5.6876 | 5.6876 | 6.2903 | 6.2903 |
| (−0.028, 0.488, 0.048) | 5.6846 | 5.6844 | 6.2918 | 6.2919 |
| (0.023, 0.449, 0.088) | 5.6742 | 5.6741 | 6.2920 | 6.2917 |
| (−0.004, −0.496, 0.232) | 5.6802 | 5.6802 | 6.2825 | 6.2825 |
| (0.011, 0.48, 0.237) | 5.6762 | 5.6759 | 6.2853 | 6.2853 |
| (−0.028, 0.488, 0.298) | 5.6700 | 5.6695 | 6.2805 | 6.2812 |
| (0.023, 0.449, 0.338) | 5.6602 | 5.6593 | 6.2816 | 6.2824 |
| (−0.004, −0.496, 0.482) | 5.6673 | 5.6672 | 6.2741 | 6.2741 |
| (0.011, 0.48, 0.487) | 5.6659 | 5.6657 | 6.2742 | 6.2744 |
| (−0.028, 0.488, −0.452) | 5.6618 | 5.6618 | 6.2820 | 6.2820 |
| (0.023, 0.449, −0.412) | 5.6629 | 5.6622 | 6.2725 | 6.2733 |
| (0.096, 0.254, 0.482) | 5.5632 | 5.5630 | 6.2652 | 6.2652 |
| (0.111, 0.23, 0.487) | 5.5606 | 5.5604 | 6.2608 | 6.2609 |
| (0.072, 0.238, −0.452) | 5.5322 | 5.5330 | 6.2764 | 6.2757 |
| (0.123, 0.199, −0.412) | 5.5476 | 5.5479 | 6.2561 | 6.2556 |
| (0.096, 0.379, −0.268) | 5.6386 | 5.6385 | 6.2618 | 6.2618 |
| (0.111, 0.355, −0.263) | 5.6263 | 5.6263 | 6.2585 | 6.2586 |
| (0.072, 0.363, −0.202) | 5.6278 | 5.6286 | 6.2686 | 6.2682 |
| (0.123, 0.324, −0.162) | 5.6038 | 5.6041 | 6.2633 | 6.2636 |
| (0.096, −0.496, −0.018) | 5.6561 | 5.6559 | 6.3088 | 6.3089 |
| (0.111, 0.48, −0.013) | 5.6492 | 5.6491 | 6.3083 | 6.3085 |
| (0.072, 0.488, 0.048) | 5.6701 | 5.6703 | 6.3017 | 6.3014 |
| (0.123, 0.449, 0.088) | 5.6322 | 5.6322 | 6.3153 | 6.3151 |
| (0.096, −0.496, −0.268) | 5.6405 | 5.6406 | 6.3026 | 6.3025 |
| (0.111, 0.48, −0.263) | 5.6381 | 5.6378 | 6.3003 | 6.3005 |
| (0.072, 0.488, −0.202) | 5.6672 | 5.6667 | 6.2861 | 6.2867 |
| (0.123, 0.449, −0.162) | 5.6440 | 5.6429 | 6.2917 | 6.2925 |
| (0.196, 0.129, 0.482) | 5.5768 | 5.5767 | 6.2548 | 6.2549 |
| (0.211, 0.105, 0.487) | 5.5779 | 5.5779 | 6.2584 | 6.2585 |
| (0.172, 0.113, −0.452) | 5.5499 | 5.5505 | 6.2589 | 6.2584 |
| (0.223, 0.074, −0.412) | 5.5688 | 5.5688 | 6.2653 | 6.2654 |
| (0.196, 0.129, −0.268) | 5.5619 | 5.5619 | 6.2602 | 6.2601 |
| (0.211, 0.105, −0.263) | 5.5639 | 5.5640 | 6.2665 | 6.2665 |
| (0.172, 0.113, −0.202) | 5.5296 | 5.5297 | 6.2766 | 6.2769 |
| (0.223, 0.074, −0.162) | 5.5508 | 5.5513 | 6.2896 | 6.2898 |
| (0.196, 0.254, −0.268) | 5.6007 | 5.6005 | 6.2527 | 6.2528 |
| (0.211, 0.23, −0.263) | 5.6010 | 5.6009 | 6.2540 | 6.2540 |
| (0.172, 0.238, −0.202) | 5.5812 | 5.5814 | 6.2543 | 6.2543 |
| (0.223, 0.199, −0.162) | 5.5902 | 5.5901 | 6.2683 | 6.2685 |

Over all the bands, weighted by how near each level is to its edge, the root mean square miss is 0.4 meV. The series overshoots the calculated edges by 10 meV at most.

### Valleys and band edges

A valley is a minimum of a band's distance from the gap. Minima with a barrier of under 15 meV between them count as one valley, which is placed at a point of symmetry if it holds one, and its depth is that of its lowest point. These lie within 0.3 eV of their edge. Copies are those that symmetry makes, less any that are joined in that way, and more copies or bands hold more carriers at the same energy. Each band here holds one electron to a cell, since the two spins are counted apart.

| Carriers | k | Depth (eV) | Copies | Bands |
| --- | --- | --- | --- | --- |
| holes | (0, 0.5, 0) | 0.000 | 1 | 1 |
| holes | (0.5, 0, 0) | 0.055 | 1 | 1 |
| electrons | (−0.179, −0.208, 0.361) | 0.000 | 2 | 1 |

The highest valence band is 0.43 eV wide among the calculated points, and the lowest conduction band 0.19 eV.

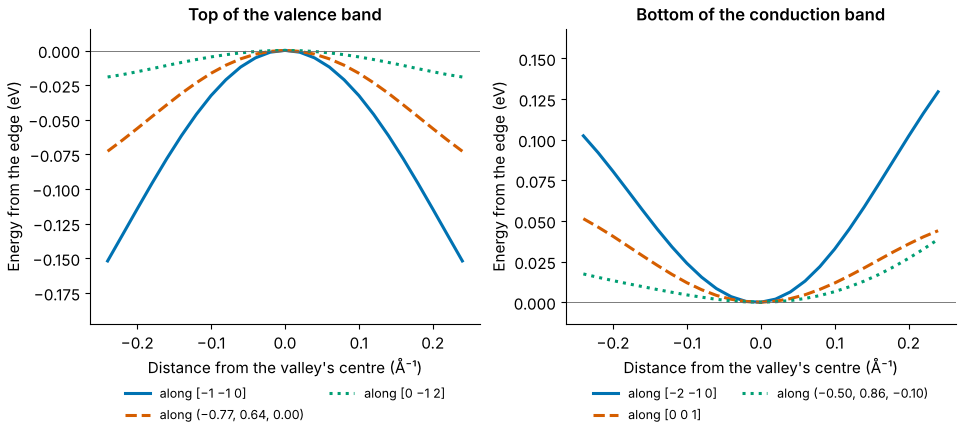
The interpolated bands of Mn3VSb3O13 (S10) near each edge, in r²SCAN+U, along the three principal axes of that side's conductivity. Thick lines are the band at the edge, and thin ones any of the next three that come into view. The two panels have their own scales.

The band at the holes' edge, in eV from that edge, through k = (0, 0.5, 0):

| Distance (Å⁻¹) | Along [−1 −1 0] | Along (−0.77, 0.64, 0.00) | Along [0 −1 2] |
| --- | --- | --- | --- |
| −0.24 | −0.1519 | −0.0727 | −0.0191 |
| −0.22 | −0.1332 | −0.0647 | −0.0174 |
| −0.20 | −0.1144 | −0.0563 | −0.0153 |
| −0.18 | −0.0959 | −0.0477 | −0.0131 |
| −0.16 | −0.0781 | −0.0392 | −0.0108 |
| −0.14 | −0.0614 | −0.0309 | −0.0086 |
| −0.12 | −0.0461 | −0.0233 | −0.0065 |
| −0.10 | −0.0325 | −0.0164 | −0.0046 |
| −0.08 | −0.0211 | −0.0106 | −0.0030 |
| −0.06 | −0.0119 | −0.0060 | −0.0017 |
| −0.04 | −0.0053 | −0.0026 | −0.0007 |
| −0.02 | −0.0012 | −0.0006 | −0.0001 |
| 0.00 | 0.0001 | 0.0001 | 0.0001 |
| 0.02 | −0.0012 | −0.0006 | −0.0001 |
| 0.04 | −0.0053 | −0.0026 | −0.0007 |
| 0.06 | −0.0119 | −0.0060 | −0.0017 |
| 0.08 | −0.0211 | −0.0106 | −0.0030 |
| 0.10 | −0.0325 | −0.0164 | −0.0046 |
| 0.12 | −0.0461 | −0.0233 | −0.0065 |
| 0.14 | −0.0614 | −0.0309 | −0.0086 |
| 0.16 | −0.0781 | −0.0392 | −0.0108 |
| 0.18 | −0.0959 | −0.0477 | −0.0131 |
| 0.20 | −0.1144 | −0.0563 | −0.0153 |
| 0.22 | −0.1332 | −0.0647 | −0.0174 |
| 0.24 | −0.1519 | −0.0727 | −0.0191 |

Its rise is its mean move away from the gap at ±0.04 Å⁻¹, and a parabola has m/mₑ = 3.81 eV Å² × k² over that rise. These masses are the fitted series' at this one point, and the next section's average over all the warm carriers.

| Along | Rise (meV) | Mass (mₑ) |
| --- | --- | --- |
| [−1 −1 0] | 5.40 | 1.1 |
| (−0.77, 0.64, 0.00) | 2.70 | 2.3 |
| [0 −1 2] | 0.80 | 7.6 |

The band at the electrons' edge, in eV from that edge, through k = (−0.179, −0.208, 0.361):

| Distance (Å⁻¹) | Along [−2 −1 0] | Along [0 0 1] | Along (−0.50, 0.86, −0.10) |
| --- | --- | --- | --- |
| −0.24 | 0.1024 | 0.0514 | 0.0174 |
| −0.22 | 0.0920 | 0.0462 | 0.0153 |
| −0.20 | 0.0806 | 0.0406 | 0.0133 |
| −0.18 | 0.0687 | 0.0346 | 0.0114 |
| −0.16 | 0.0567 | 0.0286 | 0.0096 |
| −0.14 | 0.0450 | 0.0227 | 0.0078 |
| −0.12 | 0.0340 | 0.0171 | 0.0061 |
| −0.10 | 0.0240 | 0.0120 | 0.0045 |
| −0.08 | 0.0154 | 0.0077 | 0.0031 |
| −0.06 | 0.0084 | 0.0042 | 0.0018 |
| −0.04 | 0.0034 | 0.0018 | 0.0008 |
| −0.02 | 0.0005 | 0.0004 | 0.0002 |
| 0.00 | 0.0000 | 0.0000 | 0.0000 |
| 0.02 | 0.0019 | 0.0006 | 0.0003 |
| 0.04 | 0.0063 | 0.0022 | 0.0010 |
| 0.06 | 0.0130 | 0.0046 | 0.0023 |
| 0.08 | 0.0219 | 0.0079 | 0.0041 |
| 0.10 | 0.0327 | 0.0118 | 0.0065 |
| 0.12 | 0.0451 | 0.0163 | 0.0095 |
| 0.14 | 0.0586 | 0.0211 | 0.0130 |
| 0.16 | 0.0729 | 0.0261 | 0.0171 |
| 0.18 | 0.0875 | 0.0311 | 0.0218 |
| 0.20 | 0.1021 | 0.0358 | 0.0270 |
| 0.22 | 0.1162 | 0.0402 | 0.0326 |
| 0.24 | 0.1295 | 0.0440 | 0.0387 |

Its rises and masses are found in the same way.

| Along | Rise (meV) | Mass (mₑ) |
| --- | --- | --- |
| [−2 −1 0] | 4.85 | 1.3 |
| [0 0 1] | 2.00 | 3.0 |
| (−0.50, 0.86, −0.10) | 0.90 | 6.8 |

### Effective masses

The mass that counts for conduction averages over every valley and band that the carriers occupy. With one time τ between collisions, σ = ne²τ/m, so the calculated σ/τ and n give the tensor 1/m without any knowledge of τ.

For holes at 300 K, BoltzTraP2 returned these densities and conductivities, with σ/τ in 10¹⁶ S/(m s):

| Fermi level into the band (eV) | Holes per cm³ | xx | xy | xz | yy | yz | zz |
| --- | --- | --- | --- | --- | --- | --- | --- |
| −0.230 | 1.22×10¹⁶ | 0.0156 | 0.0090 | −0.0002 | 0.0188 | −0.0003 | 0.0017 |
| −0.210 | 2.65×10¹⁶ | 0.0339 | 0.0195 | −0.0005 | 0.0408 | −0.0006 | 0.0036 |
| −0.190 | 5.73×10¹⁶ | 0.0734 | 0.0424 | −0.0012 | 0.0885 | −0.0014 | 0.0079 |
| −0.170 | 1.24×10¹⁷ | 0.1591 | 0.0918 | −0.0025 | 0.1917 | −0.0029 | 0.0170 |
| −0.150 | 2.69×10¹⁷ | 0.3448 | 0.1990 | −0.0054 | 0.4153 | −0.0063 | 0.0369 |
| −0.130 | 5.83×10¹⁷ | 0.7464 | 0.4309 | −0.0118 | 0.8992 | −0.0137 | 0.0799 |
| −0.110 | 1.26×10¹⁸ | 1.6140 | 0.9322 | −0.0257 | 1.9439 | −0.0296 | 0.1728 |
| −0.090 | 2.72×10¹⁸ | 3.4802 | 2.0122 | −0.0560 | 4.1899 | −0.0635 | 0.3722 |
| −0.070 | 5.84×10¹⁸ | 7.4591 | 4.3225 | −0.1230 | 8.9734 | −0.1346 | 0.7965 |
| −0.050 | 1.24×10¹⁹ | 15.7927 | 9.1953 | −0.2731 | 18.9681 | −0.2783 | 1.6809 |
| −0.030 | 2.59×10¹⁹ | 32.6532 | 19.1937 | −0.6170 | 39.0958 | −0.5492 | 3.4566 |
| −0.010 | 5.21×10¹⁹ | 64.7709 | 38.7539 | −1.4126 | 77.1233 | −0.9992 | 6.8093 |
| +0.010 | 9.98×10¹⁹ | 120.7460 | 74.4274 | −3.1978 | 142.5700 | −1.6184 | 12.6465 |

Between those rows, the 1.0×10¹⁷ holes per cm³ of a net doping of 10¹⁷ have this σ/τ, in the same unit:

```
    0.1282     0.0740    -0.0020
    0.0740     0.1545    -0.0024
   -0.0020    -0.0024     0.0137
```

Dividing by ne²/mₑ = 0.2821, also in that unit, gives 1/m in 1/mₑ:

```
    0.455     0.262    -0.007
    0.262     0.548    -0.008
   -0.007    -0.008     0.049
```

Its principal masses are 1.3 along [1 1 0], 4.3 along (0.77, −0.64, 0.00) and 21 along [0 −1 2]. The conductivity mass of grains side by side is their harmonic mean, 2.86 mₑ. The Fermi level lies 0.176 eV from the edge, inside the gap, where one parabolic band of free electrons would hold 2.82×10¹⁶ per cm³. The density-of-states mass is therefore (1.00×10¹⁷/2.82×10¹⁶)^(2/3) = 2.33 mₑ.

With four different tenths of the k-points left out of the fit, though never the two at the edges, the conductivity mass is 2.856, 2.869, 2.859 and 2.859. Its largest change, 0.014 mₑ, is taken as the error from the sampling.

For electrons at 300 K, BoltzTraP2 returned these densities and conductivities, with σ/τ in 10¹⁶ S/(m s):

| Fermi level into the band (eV) | Electrons per cm³ | xx | xy | xz | yy | yz | zz |
| --- | --- | --- | --- | --- | --- | --- | --- |
| −0.254 | 1.22×10¹⁶ | 0.0134 | 0.0062 | −0.0012 | 0.0058 | −0.0006 | 0.0034 |
| −0.234 | 2.64×10¹⁶ | 0.0290 | 0.0135 | −0.0027 | 0.0125 | −0.0013 | 0.0073 |
| −0.214 | 5.72×10¹⁶ | 0.0628 | 0.0294 | −0.0059 | 0.0272 | −0.0027 | 0.0158 |
| −0.194 | 1.24×10¹⁷ | 0.1361 | 0.0636 | −0.0127 | 0.0589 | −0.0059 | 0.0343 |
| −0.174 | 2.69×10¹⁷ | 0.2950 | 0.1379 | −0.0275 | 0.1277 | −0.0129 | 0.0743 |
| −0.154 | 5.82×10¹⁷ | 0.6390 | 0.2988 | −0.0596 | 0.2766 | −0.0279 | 0.1610 |
| −0.134 | 1.26×10¹⁸ | 1.3836 | 0.6470 | −0.1289 | 0.5988 | −0.0603 | 0.3484 |
| −0.114 | 2.73×10¹⁸ | 2.9917 | 1.3990 | −0.2785 | 1.2949 | −0.1302 | 0.7524 |
| −0.094 | 5.89×10¹⁸ | 6.4505 | 3.0170 | −0.5992 | 2.7921 | −0.2803 | 1.6181 |
| −0.074 | 1.27×10¹⁹ | 13.8241 | 6.4679 | −1.2781 | 5.9849 | −0.5982 | 3.4490 |
| −0.054 | 2.70×10¹⁹ | 29.2566 | 13.6979 | −2.6781 | 12.6712 | −1.2556 | 7.2161 |
| −0.034 | 5.63×10¹⁹ | 60.3930 | 28.3150 | −5.4172 | 26.1807 | −2.5496 | 14.5537 |

Between those rows, the 1.0×10¹⁷ electrons per cm³ of a net doping of 10¹⁷ have this σ/τ, in the same unit:

```
    0.109866     0.051370    -0.010246
    0.051370     0.047548    -0.004790
   -0.010246    -0.004790     0.027689
```

Dividing by ne²/mₑ = 0.2821, also in that unit, gives 1/m in 1/mₑ:

```
    0.38949     0.18212    -0.03633
    0.18212     0.16857    -0.01698
   -0.03633    -0.01698     0.09816
```

Its principal masses are 2.0 along [2 1 0], 11 along [0 0 1] and 15 along (−0.50, 0.86, −0.10). The conductivity mass of grains side by side is their harmonic mean, 4.57 mₑ. The Fermi level lies 0.200 eV from the edge, inside the gap, where one parabolic band of free electrons would hold 1.10×10¹⁶ per cm³. The density-of-states mass is therefore (1.00×10¹⁷/1.10×10¹⁶)^(2/3) = 4.36 mₑ.

With four different tenths of the k-points left out of the fit, though never the two at the edges, the conductivity mass is 4.565, 4.587, 4.630 and 4.569. Its largest change, 0.059 mₑ, is taken as the error from the sampling. BoltzTraP2's four fits and sums, for both carriers, took 12 s on 4 CPUs (AMD EPYC).

Hotter carriers reach further from the edge, where a band is no longer a parabola and other valleys begin:

| Carriers | T (K) | Lightest | Middle | Heaviest | Conductivity mass | Density-of-states mass |
| --- | --- | --- | --- | --- | --- | --- |
| holes | 300 | 1.30 | 4.26 | 20.6 | 2.86 | 2.33 |
| holes | 600 | 1.71 | 8.16 | over 30 | 4.07 | 2.78 |
| holes | 900 | 2.21 | 11.6 | over 30 | 5.35 | 2.84 |
| electrons | 300 | 2.02 | 10.6 | 15.2 | 4.57 | 4.36 |
| electrons | 600 | 3.46 | 23.9 | 24.7 | 8.08 | 4.49 |
| electrons | 900 | 5.24 | over 30 | over 30 | 12.3 | 4.19 |

### The undoped crystal

A band holds carriers as N = 2(m kT/2πħ²)^(3/2) levels at its edge would, with m the density-of-states mass above. Heat then excites nᵢ = √(N_c N_v) exp(−E_g/2kT) of each kind. The gap is 0.554 eV, as these bands have it, and is kept at its value for atoms at rest.

| T (K) | N_c (per cm³) | N_v (per cm³) | E_g/2kT | nᵢ (per cm³) | Fermi level above the valence top (eV) |
| --- | --- | --- | --- | --- | --- |
| 300 | 2.28×10²⁰ | 8.92×10¹⁹ | 10.72 | 3.15×10¹⁵ | 0.265 |
| 600 | 6.75×10²⁰ | 3.29×10²⁰ | 5.36 | 2.21×10¹⁸ | 0.259 |
| 900 | 1.12×10²¹ | 6.25×10²⁰ | 3.57 | 2.35×10¹⁹ | 0.255 |

### Limits

A mass's error bar is its largest change when a tenth of the k-points is left out of the fit. That covers the sampling alone, and not the functional or the model. Along (0.77, −0.64, 0.00) and [0 −1 2] the holes' mass is over 3, so their motion that way would be by hopping, and band transport's values along it aren't to be believed. Any open shell's filling is the one in which the run settled, and wasn't compared with others. No Boltzmann mobility is given. Moments that heat has disordered would scatter the carriers and change their bands, which this calculation leaves out. Whether the crystal can be doped is a question for its defects.

## Thermoelectric transport in Mn3VSb3O13 (S10)

The bands are VASP's, in r²SCAN, with a Hubbard U where the polymorph has one.

The values are those of state S10, which stands for the polymorph. The bands, and any rates of scattering, are those of the calculation of the carriers.

### From the bands alone

The Seebeck coefficient S is the mean entropy that a carrier takes with it, over its charge. It depends on how the time between collisions changes with energy, and not on its size, so with few carriers, all of one kind, the bands nearly settle it. Rigid bands are filled to each doping. Two simple models show how much it hangs on the scattering: one time for all carriers, and a rate in proportion to the density of states, as sound waves give. σ/τ is the conductivity for each second of that one time. A mean S is tr(σS)/tr σ, in which each direction counts by its conductivity, so off-diagonal terms can put it outside the three entries shown. The second model's rate can turn the sign of S, which is that model's doing and no prediction. Where heat excites about as many carriers as the doping gives, electrons and holes cancel in S, which then hangs on the gap and on the ratio of their times.

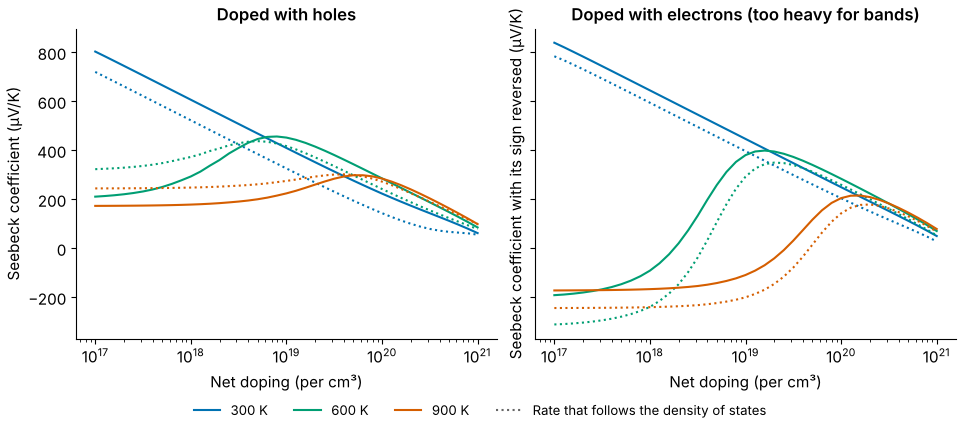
The Seebeck coefficient of Mn3VSb3O13 (S10) from its bands alone, for grains side by side. Solid lines give every carrier the same time between collisions, and dotted ones a rate of scattering in proportion to the density of states. Where the carriers are too heavy for bands, the values are only formal.

With holes, BoltzTraP2's sums give the following, with S in μV/K:

| T (K) | Net doping per cm³ | Fermi level into the band (eV) | S xx | S yy | S zz | Mean S | Mean S in the second model | σ/τ (S/(m s)) |
| --- | --- | --- | --- | --- | --- | --- | --- | --- |
| 300 | 10¹⁷ | −0.176 | +795 | +786 | +796 | +803 | +720 | 9.89×10¹⁴ |
| 300 | 3×10¹⁷ | −0.147 | +702 | +692 | +706 | +710 | +626 | 2.96×10¹⁵ |
| 300 | 10¹⁸ | −0.116 | +599 | +589 | +603 | +607 | +523 | 9.86×10¹⁵ |
| 300 | 3×10¹⁸ | −0.087 | +504 | +494 | +509 | +512 | +428 | 2.95×10¹⁶ |
| 300 | 10¹⁹ | −0.056 | +401 | +391 | +406 | +410 | +326 | 9.80×10¹⁶ |
| 300 | 3×10¹⁹ | −0.026 | +309 | +299 | +316 | +318 | +235 | 2.90×10¹⁷ |
| 300 | 10²⁰ | +0.010 | +212 | +203 | +223 | +223 | +144 | 9.22×10¹⁷ |
| 300 | 3×10²⁰ | +0.050 | +133 | +125 | +140 | +147 | +81 | 2.49×10¹⁸ |
| 300 | 10²¹ | +0.113 | +55 | +45 | +35 | +62 | +56 | 6.48×10¹⁸ |
| 600 | 10¹⁷ | −0.257 | +45 | +429 | −61 | +211 | +323 | 2.32×10¹⁶ |
| 600 | 3×10¹⁷ | −0.255 | +69 | +438 | −38 | +231 | +335 | 2.37×10¹⁶ |
| 600 | 10¹⁸ | −0.247 | +150 | +465 | +41 | +293 | +373 | 2.54×10¹⁶ |
| 600 | 3×10¹⁸ | −0.226 | +314 | +493 | +227 | +405 | +427 | 3.30×10¹⁶ |
| 600 | 10¹⁹ | −0.178 | +428 | +456 | +404 | +452 | +417 | 7.39×10¹⁶ |
| 600 | 3×10¹⁹ | −0.122 | +376 | +372 | +371 | +385 | +340 | 2.07×10¹⁷ |
| 600 | 10²⁰ | −0.057 | +278 | +271 | +275 | +286 | +242 | 6.70×10¹⁷ |
| 600 | 3×10²⁰ | +0.008 | +187 | +179 | +182 | +192 | +159 | 1.89×10¹⁸ |
| 600 | 10²¹ | +0.099 | +88 | +81 | +76 | +85 | +78 | 5.09×10¹⁸ |
| 900 | 10¹⁷ | −0.254 | +59 | +310 | +3 | +173 | +245 | 1.76×10¹⁷ |
| 900 | 3×10¹⁷ | −0.254 | +60 | +311 | +5 | +174 | +245 | 1.76×10¹⁷ |
| 900 | 10¹⁸ | −0.253 | +66 | +313 | +10 | +179 | +248 | 1.77×10¹⁷ |
| 900 | 3×10¹⁸ | −0.249 | +81 | +318 | +24 | +190 | +255 | 1.80×10¹⁷ |
| 900 | 10¹⁹ | −0.238 | +128 | +332 | +72 | +224 | +275 | 1.94×10¹⁷ |
| 900 | 3×10¹⁹ | −0.207 | +223 | +341 | +180 | +282 | +301 | 2.52×10¹⁷ |
| 900 | 10²⁰ | −0.134 | +274 | +294 | +262 | +285 | +272 | 5.53×10¹⁷ |
| 900 | 3×10²⁰ | −0.045 | +210 | +209 | +207 | +208 | +194 | 1.48×10¹⁸ |
| 900 | 10²¹ | +0.078 | +109 | +108 | +110 | +99 | +99 | 4.02×10¹⁸ |

With four different tenths of the k-points left out of the fit, the mean S at 300 K and 10¹⁹ holes per cm³ is +409.1, +410.1, +409.4 and +409.9.

With electrons, which are too heavy for band transport, so that these are formal values, BoltzTraP2's sums give the following, with S in μV/K:

| T (K) | Net doping per cm³ | Fermi level into the band (eV) | S xx | S yy | S zz | Mean S | Mean S in the second model | σ/τ (S/(m s)) |
| --- | --- | --- | --- | --- | --- | --- | --- | --- |
| 300 | 10¹⁷ | −0.200 | −845 | −846 | −801 | −839 | −784 | 6.18×10¹⁴ |
| 300 | 3×10¹⁷ | −0.172 | −752 | −762 | −707 | −748 | −697 | 1.85×10¹⁵ |
| 300 | 10¹⁸ | −0.140 | −649 | −660 | −603 | −645 | −594 | 6.16×10¹⁵ |
| 300 | 3×10¹⁸ | −0.112 | −554 | −565 | −509 | −550 | −500 | 1.85×10¹⁶ |
| 300 | 10¹⁹ | −0.081 | −451 | −462 | −405 | −447 | −397 | 6.13×10¹⁶ |
| 300 | 3×10¹⁹ | −0.051 | −356 | −368 | −311 | −352 | −304 | 1.82×10¹⁷ |
| 300 | 10²⁰ | −0.018 | −253 | −266 | −207 | −250 | −205 | 5.85×10¹⁷ |
| 300 | 3×10²⁰ | +0.017 | −159 | −176 | −114 | −157 | −120 | 1.59×10¹⁸ |
| 300 | 10²¹ | +0.069 | −46 | −76 | −17 | −50 | −28 | 3.75×10¹⁸ |
| 600 | 10¹⁷ | −0.295 | +22 | +419 | −82 | +191 | +311 | 2.28×10¹⁶ |
| 600 | 3×10¹⁷ | −0.292 | −4 | +406 | −105 | +169 | +295 | 2.26×10¹⁶ |
| 600 | 10¹⁸ | −0.284 | −90 | +357 | −177 | +91 | +239 | 2.19×10¹⁶ |
| 600 | 3×10¹⁸ | −0.263 | −283 | +169 | −322 | −120 | +52 | 2.27×10¹⁶ |
| 600 | 10¹⁹ | −0.215 | −433 | −268 | −415 | −381 | −292 | 3.96×10¹⁶ |
| 600 | 3×10¹⁹ | −0.160 | −383 | −374 | −358 | −376 | −342 | 1.05×10¹⁷ |
| 600 | 10²⁰ | −0.096 | −283 | −299 | −259 | −284 | −259 | 3.36×10¹⁷ |
| 600 | 3×10²⁰ | −0.034 | −185 | −205 | −163 | −187 | −165 | 9.31×10¹⁷ |
| 600 | 10²¹ | +0.047 | −66 | −90 | −50 | −71 | −53 | 2.30×10¹⁸ |
| 900 | 10¹⁷ | −0.300 | +57 | +310 | +2 | +172 | +244 | 1.76×10¹⁷ |
| 900 | 3×10¹⁷ | −0.299 | +56 | +309 | +1 | +171 | +243 | 1.76×10¹⁷ |
| 900 | 10¹⁸ | −0.298 | +50 | +307 | −4 | +167 | +240 | 1.74×10¹⁷ |
| 900 | 3×10¹⁸ | −0.295 | +36 | +301 | −18 | +155 | +233 | 1.72×10¹⁷ |
| 900 | 10¹⁹ | −0.283 | −18 | +274 | −66 | +109 | +200 | 1.65×10¹⁷ |
| 900 | 3×10¹⁹ | −0.252 | −145 | +163 | −167 | −22 | +88 | 1.64×10¹⁷ |
| 900 | 10²⁰ | −0.181 | −249 | −124 | −238 | −205 | −143 | 2.61×10¹⁷ |
| 900 | 3×10²⁰ | −0.093 | −191 | −186 | −177 | −187 | −166 | 6.36×10¹⁷ |
| 900 | 10²¹ | +0.021 | −75 | −92 | −66 | −79 | −68 | 1.59×10¹⁸ |

With four different tenths of the k-points left out of the fit, the mean S at 300 K and 10¹⁹ electrons per cm³ is −446.3, −446.4, −447.6 and −446.5.

### Limits

The error bar on a Seebeck coefficient from the bands alone is its largest change when a tenth of the k-points is left out of the fit. That covers the sampling alone, and not the functional or the model. Along (0.77, −0.64, 0.00) and [0 −1 2] the holes' mass is over 3, so their motion that way would be by hopping, and band transport's values along it aren't to be believed. U − J is 2.2 eV on V d, as fixed by matching HSE06's moment in this compound; 1.7 eV on Mn d, as fixed by matching HSE06's moment in this compound. The moments were started parallel, as in the lowest of the calculated orders, and the cell ended with 15.0 μB. That state is kept at every temperature. That parts the two spins' edges by over 1.2 eV for holes and 721 meV for electrons. Once heat disorders the moments both spins would count alike, which can double a band's effective density of states and add up to (k/e) ln 2 to the size of its Seebeck coefficient. Any open shell's filling is the one in which the run settled, and wasn't compared with others. No power factor is given. Moments that heat has disordered would scatter the carriers and change their bands, which this calculation leaves out. The electrons are so heavy that they may hop, and the Seebeck coefficient of a band then doesn't apply. The bands are taken as rigid, and as they are at 0 K. Whether the crystal can be doped so far, or survives these temperatures, isn't decided here.
